# Simulated properties of Li2Cr2AsBr5, polymorph S7

The nominal charges in Li2Cr2AsBr5 are Li +1, Cr +3, As -3 and Br -1. A structure search gave the polymorphs and their orderings their names. “The learned potential” is the interatomic potential of that search. Our DFT code, like VASP, is a plane-wave DFT code. r²SCAN+EpsX is a hybrid whose share of exact exchange is set by the crystal's calculated ε∞. These logs supplement a report on the compound, whose other calculations supply the inputs that aren't derived here.

S7, an ordered state, as relaxed in r²SCAN+rVV10 with no U, in fractional coordinates:
Pm; a 7.476, b 3.657, c 17.847, α 90.0, β 97.7, γ 90.0
Li 1a 0.268 0.000 0.308
Li 1b 0.070 0.500 0.463
Li 1a 0.749 0.000 0.293
Li 1b 0.552 0.500 0.449
Cr 1b 0.959 0.500 0.138
Cr 1b 0.135 0.500 0.868
Cr 1a 0.860 0.000 0.619
Cr 1a 0.681 0.000 0.889
As 1b 0.444 0.500 0.828
As 1a 0.372 0.000 0.929
Br 1b 0.886 0.500 0.965
Br 1b 0.508 0.500 0.298
Br 1b 0.009 0.500 0.299
Br 1a 0.721 0.000 0.135
Br 1a 0.311 0.000 0.459
Br 1a 0.191 0.000 0.131
Br 1a 0.810 0.000 0.458
Br 1a 0.930 0.000 0.792
Br 1b 0.627 0.500 0.625
Br 1b 0.098 0.500 0.622
Li has 5 or 6 Br at 2.58–2.91 Å; Cr has 5 or 6 As/Br at 2.51–2.86 Å; As–As contacts of 2.67 Å.
By those neighbours, the Li polyhedra share corners and edges with one another and form sheets; the Cr polyhedra share edges with one another and form chains and sheets. All the bonds between cations and anions together form sheets.

A calculation below may use another cell or other axes, or relax the structure again.

## Magnetism of Li2Cr2AsBr5, polymorph S7

These runs look for the magnetic ground state. They fix a Hubbard U, try several fillings of the open shells, and go on to compare spin orders where there are any to compare.

Starting structure, polymorph S7, as r²SCAN+rVV10 relaxed it
atoms  volume (Å³ an atom)
20     24.178

Our DFT code, linear response in r²SCAN+U, polymorph S7, in a first state, with U in = Cr 4.0 eV, cell repeated 2×1×1
Crystal: 40 atoms, lattice volume = 967.132 Å³
Cr (atom 4 and its equivalents): n₀ = 4.5732, χ₀ = -0.1443 eV⁻¹, χ = -0.1018 eV⁻¹, U = 2.895 eV
Cr (atom 5 and its equivalents): n₀ = 4.7742, χ₀ = -0.2610 eV⁻¹, χ = -0.1228 eV⁻¹, U = 4.254 eV
Cr (atom 6 and its equivalents): n₀ = 4.5731, χ₀ = -0.1442 eV⁻¹, χ = -0.1017 eV⁻¹, U = 2.894 eV
Cr (atom 7 and its equivalents): n₀ = 4.7743, χ₀ = -0.2608 eV⁻¹, χ = -0.1228 eV⁻¹, U = 4.254 eV

Our DFT code, linear response in r²SCAN+U, polymorph S7, in the lowest state of the search below, with U in = Cr 3.57 eV, cell repeated 2×1×1
Crystal: 40 atoms, lattice volume = 967.132 Å³
Cr (atom 4 and its equivalents): n₀ = 4.5849, χ₀ = -0.1485 eV⁻¹, χ = -0.1037 eV⁻¹, U = 2.915 eV
Cr (atom 5 and its equivalents): n₀ = 4.7742, χ₀ = -0.2722 eV⁻¹, χ = -0.1254 eV⁻¹, U = 4.244 eV
Cr (atom 6 and its equivalents): n₀ = 4.5847, χ₀ = -0.1484 eV⁻¹, χ = -0.1036 eV⁻¹, U = 2.914 eV
Cr (atom 7 and its equivalents): n₀ = 4.7742, χ₀ = -0.2721 eV⁻¹, χ = -0.1254 eV⁻¹, U = 4.243 eV

U by element, polymorph S7. The U used comes from the state before the last search, as the mean over that element's sites, and the last column is how far it moves when recalculated in that search's lowest state
element  U used (eV)  from             change (eV)
Cr       3.57         linear response  0.01

Occupation-matrix control in r²SCAN+U, polymorph S7, Cr with 4 electrons: 9 of 9 starts converged (the shell has 5 high-spin fillings), and the lowest 9 are listed
start                     above lowest (eV an ion)  gap (eV)  moments (μB)
↑ z2 xz yz xy, ↓ none     0.0000                    1.03      Cr |m| 3.60 to 3.71 As -0.12,-0.12
↑ xz yz x2-y2 xy, ↓ none  0.0000                    1.03      Cr |m| 3.60 to 3.71 As -0.12,-0.12
↑ z2 xz x2-y2 xy, ↓ none  0.0000                    1.03      Cr |m| 3.60 to 3.71 As -0.12,-0.12
↑ z2 yz x2-y2 xy, ↓ none  0.0000                    1.03      Cr |m| 3.60 to 3.71 As -0.12,-0.12
↑ z2 xz yz x2-y2, ↓ none  0.0000                    1.03      Cr |m| 3.60 to 3.71 As -0.12,-0.12
↑ xz yz xy, ↓ xy          0.0000                    1.03      Cr |m| 3.60 to 3.71 As -0.12,-0.12
↑ xz yz xy, ↓ xz          0.0000                    1.03      Cr |m| 3.60 to 3.71 As -0.12,-0.12
↑ xz xy, ↓ xz xy          1.6452                    0.98      Cr |m| 0.00 to 0.17
↑ yz xy, ↓ yz xy          1.6452                    0.98      Cr |m| 0.00 to 0.17

Our DFT code, U-ramping in r²SCAN+U, polymorph S7 (some columns)
ramp step   1: up U = 0.0000 eV  F+E_penalty+E_count = -52031.49930857 eV  (n_scf = 35, accepted)
ramp step   2: up U = 0.2500 eV  F+E_penalty+E_count = -52031.13538812 eV  (n_scf = 12, accepted)
ramp step   3: up U = 0.5000 eV  F+E_penalty+E_count = -52030.77741391 eV  (n_scf = 12, accepted)
ramp step   4: up U = 1.0000 eV  F+E_penalty+E_count = -52030.07865177 eV  (n_scf = 13, accepted)
ramp step   5: up U = 1.5000 eV  F+E_penalty+E_count = -52029.40178926 eV  (n_scf = 12, accepted)
ramp step   6: up U = 2.2500 eV  F+E_penalty+E_count = -52028.42514725 eV  (n_scf = 13, accepted)
ramp step   7: up U = 3.0000 eV  F+E_penalty+E_count = -52027.49196950 eV  (n_scf = 13, accepted)
ramp step   8: up U = 3.5700 eV  F+E_penalty+E_count = -52026.81003527 eV  (n_scf = 12, accepted)

The routes to the ground state at that U, polymorph S7. Each is named for its start, which the run is free to leave. The fillings tried have the nominal charge's count of electrons, or one within an electron of it. Where none of them beat the state that the search began with, an element's lowest filling is that state's
route                          E (eV)        gap (eV)  moments (μB)
lowest of all                  -52026.81004  1.029     Cr +3.60,+3.71,+3.60,+3.71 As -0.12,-0.12
each element's lowest filling  -52026.81003  1.03      Cr +3.60,+3.71,+3.60,+3.71 As -0.12,-0.12
Our code's search              -52026.81004  1.029     Cr +3.60,+3.71,+3.60,+3.71 As -0.12,-0.12
U-ramping                      -52026.81004  1.029     Cr +3.60,+3.71,+3.60,+3.71 As -0.12,-0.12

The state that goes on, after relaxation of the cell and atoms in r²SCAN+U+D4, polymorph S7
state      atoms  volume (Å³ an atom)  space group  E (eV)        gap (eV)  moments (μB)
filling 1  20     25.193               P2_1/m       -52028.79093  0.784     Cr +3.64,+3.79,+3.64,+3.79 As -0.15,-0.15

The primitive cell to which the supercells and wavevectors below refer, and its spins, polymorph S7
a =  -0.0002  -3.6989  -0.0002  (Å; length 3.699)
b =  -7.5974  -0.0004  -0.0195  (Å; length 7.597)
c =   2.4040  -0.0009 -17.9236  (Å; length 18.084)
element  fractional position   moment (μB)
Cr       0.5000 0.9618 0.1412  +3.64
Cr       0.4989 0.1244 0.8570  +3.79
Cr       0.9996 0.8558 0.6159  +3.64
Cr       0.9989 0.6929 0.8999  +3.79

Collinear spin orders in r²SCAN+U, polymorph S7: the lowest 14 of 44, each against parallel spins in its own supercell (rows of the matrix on the primitive cell)
supercell    spins         above parallel (meV a primitive cell)  gap (eV)
100/010/002  udddduuu      -0.032                                 0.71
100/010/003  uuuuudddduuu  -0.022                                 0.71
100/011/003  uuuududuudud  1.662                                  0.74
100/020/001  uududdud      2.388                                  0.75
100/011/002  ududdudu      2.462                                  0.75
100/010/001  uudu          9.199                                  0.71
100/011/002  uuduuddd      9.566                                  0.72
100/011/002  uududdud      9.581                                  0.72
100/020/001  udddduuu      16.127                                 0.68
100/011/002  uuuudddd      16.205                                 0.68
100/010/002  uududdud      19.393                                 0.70
100/010/001  udud          19.457                                 0.70
100/011/002  uudddduu      129.051                                0.52
100/020/001  uduududd      129.117                                0.52

The order that is called the lowest from here on, polymorph S7
udddduuu in 100/010/002

Heisenberg fit, E = −Σ J s·s′ over pairs of unit spins within 9.5 Å, polymorph S7: 44 orders, rms energy 170.172 meV, rms miss of an order that is left out 15.309 meV
pair   distance (Å)  pairs a cell  J (meV)         error (meV)
Cr–Cr  3.70–3.70     4             19.808          0.594
Cr–Cr  3.93–3.93     2             -0.034          1.370
Cr–Cr  4.67–4.67     2             31.772          1.341
Cr–Cr  4.93–4.93     4             1.898           0.708
Cr–Cr  5.44–5.44     2             2.723           1.002
Cr–Cr  6.54–6.54     2             -0.269          1.149
Cr–Cr  6.57–6.58     4             -0.247          0.586
Cr–Cr  7.01–7.01     2             0.118           1.083
Cr–Cr  7.18–7.19     4             -0.325          0.572
Cr–Cr  7.40–7.40     4             6.464           0.693
Cr–Cr  7.60–7.60     4             -0.882          0.452
Cr–Cr  7.64–7.64     2             1.380           0.798
Cr–Cr  7.72–7.72     4             -0.496          0.549
Cr–Cr  8.45–8.45     8             0.389           0.238
Cr–Cr  8.48–8.49     4             not determined
Cr–Cr  8.92–8.92     2             not determined
Cr–Cr  9.18–9.19     4             not determined
Cr–Cr  9.32–9.33     4             not determined

Our DFT code, HSE06, polymorph S7, the lowest order, run in supercell 100/010/002
Crystal: 40 atoms, lattice volume = 1007.708 Å³
Magnetization: 0.0000 μB (168.0000 up, 168.0000 down)
Absolute magnetization: 34.6173 μB (∫|ρ↑−ρ↓|, with the PAW one-centre terms)
E sigma→0 (E₀):  -103826.280034 eV

Our DFT code, HSE06, polymorph S7, a rival (uuuu in 100/010/001), run in supercell 100/010/002
Crystal: 40 atoms, lattice volume = 1007.708 Å³
Magnetization: 32.0000 μB (184.0000 up, 152.0000 down)
Absolute magnetization: 34.6272 μB (∫|ρ↑−ρ↓|, with the PAW one-centre terms)
E sigma→0 (E₀):  -103826.279675 eV

That rival above the lowest order, polymorph S7. It is the closest among the orders that fit one supercell with the lowest, kept their moments before the hybrid and differ from it in the fitted pairs' alignments. The hybrid's difference is rounded to a hundredth of a meV
functional  meV a primitive cell
r²SCAN+U    0.032
HSE06       0.180
other orders that lie below that rival in r²SCAN+U and weren't run in HSE06: 1, the nearest within 0.010 meV of the lowest

Classical Monte Carlo on the fitted couplings, without anisotropy, polymorph S7. Those that aren't determined keep the damped fit's own values. The order parameter m is the root of the spins' share in their strongest wavevector, and the other columns are the largest cell's. χ is from the net moment's mean square with nothing subtracted, so in a cell with a net moment it grows with the cell
T (K)  m, 320 spins  m, 896 spins  m, 3200 spins  C (k_B a spin)  χ (μB/T a spin)  net moment / saturation  wavevector
10.8   0.891         0.925         0.740          0.93            46.7             0.220                    0 0 0.5
14.4   0.752         0.863         0.858          1.00            32.1             0.211                    0 0 0.25
19.1   0.881         0.717         0.723          1.00            17.4             0.177                    0 0 0.25
23.6   0.720         0.711         0.545          1.08            78.8             0.431                    0 0 0.5
31.4   0.708         0.727         0.670          1.04            8.85             0.161                    0 0 0.25
41.6   0.694         0.550         0.517          0.97            24.3             0.305                    0 0 0.25
51.5   0.684         0.537         0.405          0.97            19.8             0.318                    0 0 0.25
68.3   0.601         0.469         0.409          1.24            6.38             0.203                    0 0.1 0.25
84.4   0.516         0.422         0.358          1.04            2.94             0.150                    0 0 0.25
112    0.478         0.377         0.257          1.27            1.02             0.101                    0 0.1 0.25
149    0.424         0.322         0.205          1.20            0.51             0.082                    0 0.1 0
184    0.396         0.285         0.177          0.86            0.19             0.055                    0 0.5 0.25

Peaks in that Monte Carlo, polymorph S7
spins  peak of m's variance (K)  maximum of smoothed C (K)  its height (k_B a spin)
320    47.46                     112                        1.29
896    24.26                     112                        1.27
3200   33.8                      97.3                       1.38
peak of m's variance for 8 sets of couplings drawn from the fit's errors, each cooled through half as many temperatures, 320 spins (K): 125.49, 70.5, 26.15, 76.08, 72.27, 34.7, 120.85, 98.18
their standard deviation (K): 36.16
m at the lowest temperature (2 K), from the smallest cell to the largest: 0.964, 0.982, 0.947
the largest cell's strongest wavevector at the 22 temperatures below the peak: 0 0 0.25 at 16; 0 0 0.5 at 6
its highest m there: 0.947
changes of that wavevector where m > 0.7: 10.85–11.64 K, [0.0, 0.0, 0.5] to [0.0, 0.0, 0.25]

The lowest order after its own relaxation in r²SCAN+U+D4, polymorph S7. A supercell has its own k-mesh, so this energy doesn't compare with the primitive cell's
state         atoms  volume (Å³ an atom)  space group  E (eV)         gap (eV)  moments (μB)
lowest order  40     25.193               P2_1/m       -104057.58315  0.785     Cr +3.64,-3.79,-3.64,-3.79,-3.64,+3.79,+3.64,+3.79 As +0.15,+0.15,-0.15,-0.15



Our DFT code, the lowest of the runs with spin–orbit coupling, polymorph S7. Fully relativistic potentials give this energy a zero of its own.
r²SCAN+U gives a shell that isn't half full too little orbital moment, in an f shell by several times, so its orbital and total moments here are unreliable
Magnetization: |M| = 0.0000 μB,  M = (+0.0000, +0.0000, -0.0000) μB
E sigma→0 (E₀):  -103965.363506 eV
--- Hubbard shell moments (per corrected site; Tr N in electrons; μ in μ_B) ---
  shell 0 (Cr): Tr N=4.5614  μ_S=(+0.0012, -3.9639, -0.0016)  μ_L=(+0.0000, +0.0002, +0.0000)  μ=(+0.0012, -3.9637, -0.0016)
  shell 1 (Cr): Tr N=4.7629  μ_S=(-0.0013, +4.2339, +0.0017)  μ_L=(+0.0000, -0.0005, +0.0000)  μ=(-0.0013, +4.2333, +0.0017)
  shell 2 (Cr): Tr N=4.5615  μ_S=(-0.0012, +3.9638, +0.0016)  μ_L=(-0.0000, -0.0002, -0.0000)  μ=(-0.0012, +3.9636, +0.0016)
  shell 3 (Cr): Tr N=4.7629  μ_S=(-0.0013, +4.2340, +0.0017)  μ_L=(-0.0000, -0.0005, -0.0000)  μ=(-0.0013, +4.2335, +0.0017)
  shell 4 (Cr): Tr N=4.5614  μ_S=(-0.0012, +3.9639, +0.0016)  μ_L=(-0.0000, -0.0002, -0.0000)  μ=(-0.0012, +3.9637, +0.0016)
  (the other shells' lines are left out)

Our DFT code, high-frequency dielectric tensor by linear response in HSE06, polymorph S7, and the hybrid's share of exact exchange
  4.457    0.000    0.176
  0.000    5.808    0.000
  0.176    0.000    3.480
3 / trace = 3 / 13.745 = 0.218
Our DFT code warned that the k-mesh looks too coarse for this response.

On the structure relaxed in r2SCAN+EpsX+D4, polymorph S7 (40 atoms, P2_1/m, 24.456 Å³ an atom). The gaps are between the points of a coarse k-mesh, and so are upper limits
method and order                E (eV)         gap (eV)  net moment (μB)  moments (μB)
r2SCAN+EpsX+D4, lowest order    -104048.07351  2.087     0.0              Cr +3.59,-3.64,-3.59,-3.64,-3.59,+3.64,+3.59,+3.64
r2SCAN+EpsX+D4, parallel spins  -104048.07316  2.084     32.0             Cr +3.59,+3.64,+3.59,+3.64,+3.59,+3.64,+3.59,+3.64
HSE06+D4, lowest order          -103835.10414  1.37      0.0              Cr +3.57,-3.60,-3.57,-3.60,-3.57,+3.60,+3.57,+3.60

The lowest order's own cell after that relaxation, and its moments over 0.3 μB, polymorph S7
a =  -0.0000  -3.6815  -0.0000  (Å; length 3.682)
b =  -7.4835  -0.0000  -0.0003  (Å; length 7.483)
c =  -2.6577  -0.0000 -35.5078  (Å; length 35.607)
element  fractional position   moment (μB)
Cr       0.4995 0.8889 0.0702  +3.59
Cr       0.4994 0.7004 0.4308  -3.64
Cr       0.9995 0.5501 0.3083  -3.59
Cr       0.9994 0.2387 0.4477  -3.64
Cr       0.4995 0.3889 0.5702  -3.59
Cr       0.4994 0.2004 0.9308  +3.64
Cr       0.9995 0.0501 0.8083  +3.59
Cr       0.9994 0.7387 0.9477  +3.64

### Limits

An order is the lowest only among the collinear ones that were tried, and on the one state of the open shells that they started from. Any temperature is for classical spins with fitted couplings. For an open f shell that isn't half filled, those leave out the shell's large anisotropy, and the temperature is no prediction.

## Charges and bonding of Li2Cr2AsBr5 in polymorph S7

It is one ordered structure, in space group Pm.

Bader's analysis divides space at the surfaces across which the electron density has no gradient, so that each nucleus has a basin. The basins were found in the density of all electrons, rebuilt from the projector-augmented waves, with the weights of Yu and Trinkle in critic2. The smooth valence density was then added up in them, since a grid can't resolve the cusps at the nuclei.

The cell has 20 atoms, and these vectors in Å, which fix the axes x, y and z and all fractional coordinates: a₁ = (0.0000, -3.6569, 0.0000); a₂ = (-7.4765, 0.0000, -0.0047); a₃ = (2.4000, 0.0000, -17.6853). The density is that of r²SCAN+rVV10 in VASP at 600 eV, on a 6×3×2 mesh of k-points, and is tabulated on a grid of 64×128×300 points. A Hubbard U − J of 2.1 eV on the d shell of Cr is added, as calculated in VASP for this composition, chosen within the range tried to match HSE06's moment, and the structure is kept as it was relaxed, without a U and with the relaxation's own spins. The spins are in the lowest collinear order that was found for a cell of 20 atoms, with all parallel.

```
       N       E                     dE             d eps       ncg     rms          rms(c)
DAV:   1     0.366817759332E+04    0.36682E+04   -0.67082E+04 10654   0.382E+03
DAV:   2     0.721031545882E+03   -0.29471E+04   -0.27411E+04 10526   0.163E+03
DAV:   3    -0.128537875401E+03   -0.84957E+03   -0.80042E+03 12648   0.622E+02
DAV:   4    -0.286940563979E+03   -0.15840E+03   -0.15159E+03 13136   0.310E+02
DAV:   5    -0.305890552246E+03   -0.18950E+02   -0.18015E+02 13648   0.109E+02
DAV:   6    -0.308372244664E+03   -0.24817E+01   -0.22958E+01 13112   0.309E+01    0.449E+01
DAV:   7    -0.253377153957E+03    0.54995E+02   -0.97975E+01 12192   0.119E+02    0.223E+01
DAV:   8    -0.258337212547E+03   -0.49601E+01   -0.17089E+01 12912   0.299E+01    0.161E+01
DAV:   9    -0.259670390678E+03   -0.13332E+01   -0.42245E+00 12360   0.239E+01    0.796E+00
DAV:  10    -0.259708876570E+03   -0.38486E-01   -0.14903E+00 12392   0.112E+01    0.459E+00
DAV:  11    -0.259739763395E+03   -0.30887E-01   -0.46634E-01 13184   0.671E+00    0.181E+00
DAV:  12    -0.259758442614E+03   -0.18679E-01   -0.14196E-01 13224   0.318E+00    0.743E-01
DAV:  13    -0.259750459811E+03    0.79828E-02   -0.53391E-02 12776   0.180E+00    0.393E-01
DAV:  14    -0.259735466011E+03    0.14994E-01   -0.11956E-02 13040   0.125E+00    0.223E-01
DAV:  15    -0.259724027387E+03    0.11439E-01   -0.12420E-02 12840   0.149E+00    0.193E-01
DAV:  16    -0.259720633413E+03    0.33940E-02   -0.14588E-02 12936   0.121E+00    0.115E-01
DAV:  17    -0.259719753057E+03    0.88036E-03   -0.69448E-03 12872   0.610E-01    0.737E-02
DAV:  18    -0.259719997644E+03   -0.24459E-03   -0.35349E-03 12048   0.282E-01    0.510E-02
DAV:  19    -0.259719967311E+03    0.30333E-04   -0.24012E-04 11336   0.181E-01    0.330E-02
DAV:  20    -0.259719983560E+03   -0.16249E-04   -0.80038E-05  9928   0.876E-02    0.188E-02
DAV:  21    -0.259719986858E+03   -0.32980E-05   -0.45512E-05  9024   0.595E-02
   1 F= -.25971999E+03 E0= -.25971999E+03  d E =-.161999E-14  mag=    15.9989
```

This is critic2's table, with the atoms in order of atomic number. Volumes are in bohr³, each of 0.14818 Å³. The last column has the valence electrons in each basin, and the columns cp, ncp and mult, which label the sites, aren't used. Nor are Pop and Lap, the sums of the whole density and its Laplacian, which the cusps spoil.

```
* Integrated atomic properties
# Integrable properties 1 to 4
# Id   cp   ncp   Name  Z   mult     Volume            Pop             Lap          electrons
  1    1    1      Li   3   --   2.54236718E+01  2.09466415E+00  6.48634596E-02  2.09489619E+00
  2    2    2      Li   3   --   2.54137640E+01  2.09690202E+00 -2.81313719E-01  2.09411061E+00
  3    3    3      Li   3   --   2.54018308E+01  2.09655168E+00 -2.53865512E-01  2.09417790E+00
  4    4    4      Li   3   --   2.54393671E+01  2.09463121E+00  1.04886189E-01  2.09494230E+00
  5    5    5      Cr   24  --   8.37344439E+01  2.25603132E+01  9.39717788E-02  1.27170175E+01
  6    6    6      Cr   24  --   9.07015559E+01  2.27650811E+01 -3.23959571E-02  1.29030549E+01
  7    7    7      Cr   24  --   8.38062671E+01  2.38693710E+01  3.72276751E-01  1.27171125E+01
  8    8    8      Cr   24  --   9.07459404E+01  2.33205087E+01 -1.42726806E-01  1.29032738E+01
  9    9    9      As   33  --   2.18073251E+02  3.30378661E+01 -9.96961973E-02  1.54275135E+01
  10   10   10     As   33  --   2.17855872E+02  3.24804392E+01  2.98493817E-01  1.54269842E+01
  11   11   11     Br   35  --   2.12947092E+02  3.43396460E+01  1.53061935E-02  7.67772168E+00
  12   12   12     Br   35  --   2.46036908E+02  3.74294468E+01 -6.75234909E-01  7.89604596E+00
  13   13   13     Br   35  --   2.28890469E+02  3.62385018E+01  6.27023776E-01  7.87555385E+00
  14   14   14     Br   35  --   2.47767657E+02  3.45787878E+01  3.38025828E-02  7.66440165E+00
  15   15   15     Br   35  --   2.46098882E+02  3.63967814E+01 -4.74265149E-01  7.89612743E+00
  16   16   16     Br   35  --   2.52356690E+02  3.44803710E+01  1.79512224E-01  7.64955890E+00
  17   17   17     Br   35  --   2.28934579E+02  3.55477299E+01  4.67186879E-01  7.87578562E+00
  18   18   18     Br   35  --   2.13124361E+02  3.52886979E+01 -4.99262110E-01  7.67781117E+00
  19   19   19     Br   35  --   2.52405146E+02  3.46009338E+01  1.67175863E-01  7.64954123E+00
  20   20   20     Br   35  --   2.48107549E+02  3.42916796E+01  3.42608450E-02  7.66437245E+00
------------------------------------------------------------------------------------------------
  Sum                            3.26326530E+03  5.19608904E+02 -2.19025562E-11  1.68000003E+02
```

critic2 took 6.2 s, reading the grids included, with 16 threads (AMD EPYC).

The basins hold 168.000 of the cell's 168 valence electrons, and fill 483.57 of its 483.57 Å³. An atom's charge is the valence count that the calculation gives it, less the electrons N in its basin. Its radius is that of a sphere of the basin's volume.

The moments are sums of VASP's spin density in soft-edged spheres round the atoms, as large as can be without overlapping (radii Cr 1.14 Å). They miss the spin between the spheres, so they can lie below VASP's projected moments.

| Site | Atoms | Fractional position | Valence | N | Charge (e) | Volume (Å³) | Radius (Å) | Moment in a sphere (μB) |
| --- | --- | --- | --- | --- | --- | --- | --- | --- |
| Li1 | 1 | 0.000 0.268 0.308 | 3 | 2.095 | +0.905 | 3.77 | 0.97 | 0.00 |
| Li2 | 1 | 0.500 0.070 0.463 | 3 | 2.094 | +0.906 | 3.77 | 0.97 | 0.00 |
| Li3 | 1 | 0.000 0.749 0.293 | 3 | 2.094 | +0.906 | 3.76 | 0.97 | 0.00 |
| Li4 | 1 | 0.500 0.552 0.449 | 3 | 2.095 | +0.905 | 3.77 | 0.97 | 0.00 |
| Cr1 | 1 | 0.500 0.959 0.138 | 14 | 12.717 | +1.283 | 12.41 | 1.44 | +3.56 |
| Cr2 | 1 | 0.500 0.135 0.868 | 14 | 12.903 | +1.097 | 13.44 | 1.47 | +3.60 |
| Cr3 | 1 | 0.000 0.860 0.619 | 14 | 12.717 | +1.283 | 12.42 | 1.44 | +3.56 |
| Cr4 | 1 | 0.000 0.681 0.889 | 14 | 12.903 | +1.097 | 13.45 | 1.48 | +3.60 |
| As1 | 1 | 0.500 0.444 0.828 | 15 | 15.428 | -0.428 | 32.32 | 1.98 | -0.05 |
| As2 | 1 | 0.000 0.372 0.929 | 15 | 15.427 | -0.427 | 32.28 | 1.98 | -0.05 |
| Br1 | 1 | 0.500 0.886 0.965 | 7 | 7.678 | -0.678 | 31.56 | 1.96 | -0.01 |
| Br2 | 1 | 0.500 0.508 0.298 | 7 | 7.896 | -0.896 | 36.46 | 2.06 | 0.00 |
| Br3 | 1 | 0.500 0.009 0.299 | 7 | 7.876 | -0.876 | 33.92 | 2.01 | +0.02 |
| Br4 | 1 | 0.000 0.721 0.135 | 7 | 7.664 | -0.664 | 36.72 | 2.06 | -0.03 |
| Br5 | 1 | 0.000 0.311 0.459 | 7 | 7.896 | -0.896 | 36.47 | 2.06 | 0.00 |
| Br6 | 1 | 0.000 0.191 0.131 | 7 | 7.650 | -0.650 | 37.40 | 2.07 | -0.03 |
| Br7 | 1 | 0.000 0.810 0.458 | 7 | 7.876 | -0.876 | 33.92 | 2.01 | +0.02 |
| Br8 | 1 | 0.000 0.930 0.792 | 7 | 7.678 | -0.678 | 31.58 | 1.96 | -0.01 |
| Br9 | 1 | 0.500 0.627 0.625 | 7 | 7.649 | -0.649 | 37.40 | 2.07 | -0.03 |
| Br10 | 1 | 0.500 0.098 0.622 | 7 | 7.664 | -0.664 | 36.77 | 2.06 | -0.03 |

For an error bar the charges were found again in r²SCAN+U with lighter settings: 500 eV, a 3×2×1 mesh, a grid of 54×108×250 points and no rVV10.

```
* Integrated atomic properties
# Integrable properties 1 to 4
# Id   cp   ncp   Name  Z   mult     Volume            Pop             Lap          electrons
  1    1    1      Li   3   --   2.57408967E+01  2.10145606E+00 -2.65558518E-01  2.09591857E+00
  2    2    2      Li   3   --   2.56856856E+01  2.09470421E+00 -1.13278482E+00  2.09470535E+00
  3    3    3      Li   3   --   2.56909494E+01  2.09543759E+00  6.29375865E-01  2.09497042E+00
  4    4    4      Li   3   --   2.57105489E+01  2.09548569E+00 -6.80294880E-01  2.09556968E+00
  5    5    5      Cr   24  --   8.36141622E+01  2.17157477E+01  1.02321183E+00  1.27130251E+01
  6    6    6      Cr   24  --   9.06246382E+01  2.29787663E+01 -5.23515117E+00  1.28976854E+01
  7    7    7      Cr   24  --   8.36935901E+01  2.45634159E+01  1.11087406E-01  1.27132780E+01
  8    8    8      Cr   24  --   9.06606804E+01  2.22059479E+01 -1.20610928E+00  1.28978432E+01
  9    9    9      As   33  --   2.17888269E+02  1.00141145E+02 -4.62456638E+00  1.54300563E+01
  10   10   10     As   33  --   2.17661905E+02  3.72779539E+01  2.16785866E+00  1.54294815E+01
  11   11   11     Br   35  --   2.12963444E+02  3.52250358E+01  7.83461331E-01  7.68085611E+00
  12   12   12     Br   35  --   2.45805935E+02  3.48845088E+01 -4.60361122E-01  7.89596800E+00
  13   13   13     Br   35  --   2.28563959E+02  3.95101095E+01  7.26959899E-01  7.87468695E+00
  14   14   14     Br   35  --   2.47940396E+02  4.11079332E+01  1.03560639E+00  7.66597585E+00
  15   15   15     Br   35  --   2.45863270E+02  3.49399119E+01  2.60030032E+00  7.89604567E+00
  16   16   16     Br   35  --   2.52522287E+02  3.52413958E+01  3.25559103E-01  7.65094832E+00
  17   17   17     Br   35  --   2.28610998E+02  3.43578871E+01  3.24819786E-01  7.87498111E+00
  18   18   18     Br   35  --   2.13141338E+02  3.49115019E+01  3.11574660E-01  7.68088112E+00
  19   19   19     Br   35  --   2.52627113E+02  3.46170081E+01  3.48667181E+00  7.65113020E+00
  20   20   20     Br   35  --   2.48255232E+02  3.41398211E+01  7.83391018E-02  7.66599275E+00
------------------------------------------------------------------------------------------------
  Sum                            3.26326530E+03  5.96205173E+02 -1.85526594E-12  1.68000000E+02
```

critic2 took 5.0 s, reading the grids included, with 16 threads (Intel(R) Xeon(R) Processor).

Then they were found with those settings in the hybrid HSE06, with no U.

```
       N       E                     dE             d eps       ncg     rms          rms(c)
DAV:   1    -0.128401553749E+03   -0.12840E+03   -0.46994E+00  2372   0.163E+01    0.267E+00
DAV:   2    -0.128439345891E+03   -0.37792E-01   -0.25206E-01  2744   0.570E+00    0.203E+00
DAV:   3    -0.128430994186E+03    0.83517E-02   -0.22406E-02  2632   0.161E+00    0.149E+00
DAV:   4    -0.128425161139E+03    0.58330E-02   -0.56900E-03  2160   0.679E-01    0.107E+00
DAV:   5    -0.128422382079E+03    0.27791E-02   -0.27242E-03  1748   0.511E-01    0.765E-01
DAV:   6    -0.128421110199E+03    0.12719E-02   -0.22618E-03  1432   0.485E-01    0.547E-01
DAV:   7    -0.128420518924E+03    0.59127E-03   -0.12587E-03  1304   0.409E-01    0.400E-01
DAV:   8    -0.128420264682E+03    0.25424E-03   -0.11634E-03  1208   0.424E-01    0.294E-01
DAV:   9    -0.128420157401E+03    0.10728E-03   -0.72007E-04  1128   0.374E-01    0.203E-01
DAV:  10    -0.128420102533E+03    0.54868E-04   -0.39645E-04   996   0.359E-01    0.150E-01
DAV:  11    -0.128420082380E+03    0.20153E-04   -0.36055E-04  1008   0.314E-01    0.111E-01
DAV:  12    -0.128420079317E+03    0.30633E-05   -0.30484E-04   956   0.321E-01    0.808E-02
DAV:  13    -0.128420087681E+03   -0.83641E-05   -0.29376E-04   956   0.273E-01    0.588E-02
DAV:  14    -0.128420096936E+03   -0.92553E-05   -0.22086E-04   908   0.268E-01
   1 F= -.12842010E+03 E0= -.12842010E+03  d E =-.377740E-14  mag=    16.0000
```

```
* Integrated atomic properties
# Integrable properties 1 to 4
# Id   cp   ncp   Name  Z   mult     Volume            Pop             Lap          electrons
  1    1    1      Li   3   --   2.61059874E+01  2.10830695E+00 -3.48178936E-01  2.10250855E+00
  2    2    2      Li   3   --   2.60762631E+01  2.10196329E+00 -1.04546601E+00  2.10168602E+00
  3    3    3      Li   3   --   2.60810211E+01  2.10262407E+00  8.62273243E-01  2.10188241E+00
  4    4    4      Li   3   --   2.60895306E+01  2.10261495E+00 -6.58892962E-01  2.10241476E+00
  5    5    5      Cr   24  --   8.45860004E+01  2.17360393E+01  1.10277790E+00  1.27334253E+01
  6    6    6      Cr   24  --   9.23537304E+01  2.30237323E+01 -4.17410077E+00  1.29426472E+01
  7    7    7      Cr   24  --   8.46618709E+01  2.45836664E+01  9.24570774E-02  1.27335824E+01
  8    8    8      Cr   24  --   9.23889180E+01  2.22507622E+01 -1.14686717E+00  1.29427975E+01
  9    9    9      As   33  --   2.16337571E+02  1.00096276E+02 -5.20577532E+00  1.53862725E+01
  10   10   10     As   33  --   2.16109419E+02  3.72336148E+01  1.62635175E+00  1.53856452E+01
  11   11   11     Br   35  --   2.12407109E+02  3.52173846E+01  9.15670087E-01  7.67302448E+00
  12   12   12     Br   35  --   2.45403833E+02  3.48778186E+01 -4.77538812E-01  7.88825065E+00
  13   13   13     Br   35  --   2.28103716E+02  3.95033618E+01  6.43839229E-01  7.86661414E+00
  14   14   14     Br   35  --   2.47675930E+02  4.11010306E+01  9.90430406E-01  7.65972725E+00
  15   15   15     Br   35  --   2.45456888E+02  3.49331509E+01  2.94692385E+00  7.88825638E+00
  16   16   16     Br   35  --   2.52304953E+02  3.52352677E+01  4.57496009E-01  7.64578089E+00
  17   17   17     Br   35  --   2.28141670E+02  3.43509591E+01  2.13630672E-01  7.86676618E+00
  18   18   18     Br   35  --   2.12587770E+02  3.49038527E+01  2.24065088E-01  7.67308073E+00
  19   19   19     Br   35  --   2.52407337E+02  3.46108501E+01  2.92566938E+00  7.64590757E+00
  20   20   20     Br   35  --   2.47985778E+02  3.41328110E+01  5.52352963E-02  7.65972947E+00
------------------------------------------------------------------------------------------------
  Sum                            3.26326530E+03  5.96206087E+02  6.01681899E-12  1.68000000E+02
```

The error bar is the root of the sum of the squares of the two changes in each element's mean. It covers the settings and the choice between these two functionals, and not the choice of how to divide space.

| Element | First run (e) | Lighter settings (e) | HSE06 (e) | ± |
| --- | --- | --- | --- | --- |
| Li | +0.905 | +0.905 | +0.898 | 0.007 |
| Cr | +1.190 | +1.195 | +1.162 | 0.033 |
| As | -0.427 | -0.430 | -0.386 | 0.044 |
| Br | -0.753 | -0.754 | -0.747 | 0.007 |

Hirshfeld's rule divides space otherwise. It shares the density at each point among the atoms in proportion to their free, neutral densities, and usually gives smaller charges. Here it was applied to the smooth valence density of the first run.

```
* Integrated atomic properties
# Integrable properties 1 to 4
# Id   cp   ncp   Name  Z   mult     Volume            Pop             Lap          electrons
  1    1    1      Li   3   --   9.38547754E+01  2.91449080E+00  1.66139765E+00  2.88605892E+00
  2    2    2      Li   3   --   9.42565568E+01  2.91894303E+00  1.68311351E+00  2.88737387E+00
  3    3    3      Li   3   --   9.40929298E+01  2.91871895E+00  1.68561410E+00  2.88754204E+00
  4    4    4      Li   3   --   9.37933276E+01  2.91445532E+00  1.65997695E+00  2.88611657E+00
  5    5    5      Cr   24  --   1.50050904E+02  2.35473489E+01  1.42017063E+00  1.36715367E+01
  6    6    6      Cr   24  --   1.50076221E+02  2.36390225E+01  9.45593198E-01  1.37767668E+01
  7    7    7      Cr   24  --   1.50202807E+02  2.48561615E+01  1.41180279E+00  1.36714133E+01
  8    8    8      Cr   24  --   1.50203452E+02  2.41941904E+01  9.40798616E-01  1.37767458E+01
  9    9    9      As   33  --   1.99740157E+02  3.26987735E+01 -6.01411247E-02  1.50721859E+01
  10   10   10     As   33  --   1.99547497E+02  3.21417203E+01 -5.58025404E-02  1.50720297E+01
  11   11   11     Br   35  --   1.74294116E+02  3.37593271E+01 -9.62598089E-01  7.11557021E+00
  12   12   12     Br   35  --   1.84633747E+02  3.66793018E+01 -1.45659786E+00  7.17371162E+00
  13   13   13     Br   35  --   1.71091930E+02  3.54730442E+01 -1.50799407E+00  7.13641793E+00
  14   14   14     Br   35  --   2.04935829E+02  3.40338036E+01 -8.85457323E-01  7.13714191E+00
  15   15   15     Br   35  --   1.84657474E+02  3.56465798E+01 -1.45226244E+00  7.17372372E+00
  16   16   16     Br   35  --   2.08541440E+02  3.39576738E+01 -8.38984392E-01  7.14325015E+00
  17   17   17     Br   35  --   1.71113738E+02  3.47820414E+01 -1.50498478E+00  7.13644020E+00
  18   18   18     Br   35  --   1.74422447E+02  3.47084388E+01 -9.65647286E-01  7.11570427E+00
  19   19   19     Br   35  --   2.08622561E+02  3.40781373E+01 -8.36145147E-01  7.14314884E+00
  20   20   20     Br   35  --   2.05133386E+02  3.37467311E+01 -8.81852401E-01  7.13712504E+00
------------------------------------------------------------------------------------------------
  Sum                            3.26326530E+03  5.19608904E+02 -1.29814381E-10  1.68000003E+02
```

critic2 took 18.8 s, reading the grids included, with 16 threads (AMD EPYC).

| Element | Valence | Mean N | Hirshfeld charge (e) | Bader charge (e) |
| --- | --- | --- | --- | --- |
| Li | 3 | 2.887 | +0.113 | +0.905 |
| Cr | 14 | 13.724 | +0.276 | +1.190 |
| As | 15 | 15.072 | -0.072 | -0.427 |
| Br | 7 | 7.141 | -0.141 | -0.753 |

The nominal charges are oxidation states that were assumed with the composition, and not calculated, so they need not be this structure's. Against them the mean Bader charges are Li +0.91 for +1 (91%), Cr +1.19 for +3 (40%), As -0.43 for -3 (14%) and Br -0.75 for -1 (75%).

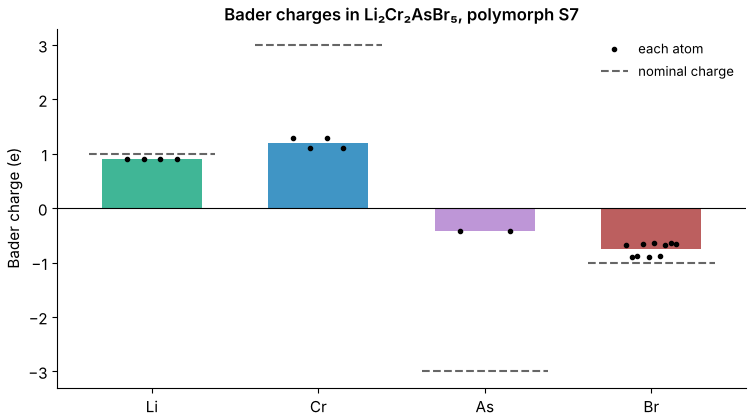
The Bader charge of each atom (dots) and each element's mean (bars), with the assumed nominal charges (dashed).

Neighbours are pairs with no third atom in the sphere that they span, and within 1.2 times either atom's nearest distance, with each distance scaled by the two covalent radii. A contact with under a fifth of the density of the densest one between the same elements is left out, as is one whose line dips twice. Along each pair's straight line the density of all electrons was interpolated, and its least value found. That lies close to the bond critical point of an unbent bond. It is low where closed shells touch, and higher where electrons are shared. Its place divides the distance into two radii.

| Pair | Distance (Å) | In the cell | Least density (e/Å³) | First radius (Å) | Second radius (Å) |
| --- | --- | --- | --- | --- | --- |
| As1–As2 | 2.673 | 2 | 0.381 | 1.34 | 1.34 |
| Cr2–As1 | 2.509 | 1 | 0.389 | 1.15 | 1.35 |
| Cr4–As2 | 2.509 | 1 | 0.389 | 1.15 | 1.35 |
| Cr2–As2 | 2.673 | 2 | 0.304 | 1.20 | 1.47 |
| Cr4–As1 | 2.673 | 2 | 0.304 | 1.20 | 1.47 |
| Cr1–Br6 | 2.535 | 2 | 0.335 | 1.09 | 1.44 |
| Cr3–Br9 | 2.535 | 2 | 0.335 | 1.09 | 1.44 |
| Cr1–Br4 | 2.548 | 2 | 0.325 | 1.10 | 1.45 |
| Cr3–Br10 | 2.548 | 2 | 0.325 | 1.10 | 1.45 |
| Cr2–Br8 | 2.640 | 2 | 0.271 | 1.14 | 1.50 |
| Cr4–Br1 | 2.640 | 2 | 0.271 | 1.14 | 1.50 |
| Cr2–Br1 | 2.707 | 1 | 0.245 | 1.19 | 1.52 |
| Cr4–Br8 | 2.708 | 1 | 0.245 | 1.19 | 1.52 |
| Cr1–Br3 | 2.853 | 1 | 0.192 | 1.28 | 1.57 |
| Cr3–Br7 | 2.856 | 1 | 0.191 | 1.29 | 1.57 |
| Cr1–Br1 | 3.058 | 1 | 0.128 | 1.41 | 1.65 |
| Cr3–Br8 | 3.060 | 1 | 0.127 | 1.41 | 1.65 |
| Li2–Br5 | 2.576 | 2 | 0.094 | 0.82 | 1.75 |
| Li3–Br2 | 2.578 | 2 | 0.094 | 0.82 | 1.75 |
| Li1–Br2 | 2.585 | 2 | 0.092 | 0.83 | 1.76 |
| Li4–Br5 | 2.588 | 2 | 0.091 | 0.83 | 1.76 |
| Li4–Br7 | 2.651 | 2 | 0.079 | 0.85 | 1.80 |
| Li1–Br3 | 2.653 | 2 | 0.078 | 0.85 | 1.80 |
| Li3–Br3 | 2.658 | 2 | 0.078 | 0.85 | 1.81 |
| Li2–Br7 | 2.659 | 2 | 0.078 | 0.85 | 1.81 |
| Li1–Br5 | 2.670 | 1 | 0.080 | 0.85 | 1.82 |
| Li4–Br2 | 2.672 | 1 | 0.080 | 0.86 | 1.82 |
| Li3–Br4 | 2.803 | 1 | 0.057 | 0.90 | 1.91 |
| Li2–Br10 | 2.807 | 1 | 0.057 | 0.90 | 1.91 |
| Li3–Br7 | 2.904 | 1 | 0.044 | 0.93 | 1.97 |
| Li2–Br3 | 2.906 | 1 | 0.044 | 0.93 | 1.98 |

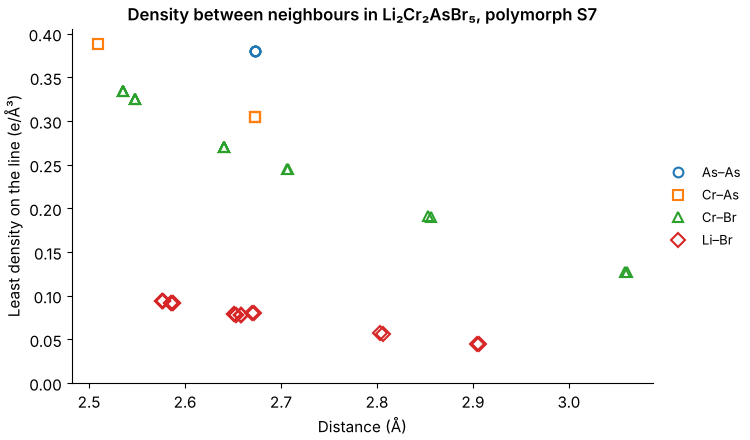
The least electron density on the straight line between each pair of neighbours, against their distance.

This is the density in e/Å³ along the densest contact of each pair of elements, against the share of the way from the first atom to the second.

| Share | As–As, 2.67 Å | Cr–As, 2.51 Å | Cr–Br, 2.54 Å | Li–Br, 2.58 Å |
| --- | --- | --- | --- | --- |
| 0.15 | 17.5 | 13.9 | 12.2 | 1.61 |
| 0.20 | 4.34 | 7.11 | 6.08 | 0.493 |
| 0.25 | 1.49 | 3.1 | 2.53 | 0.177 |
| 0.30 | 0.799 | 1.37 | 1.05 | 0.1 |
| 0.35 | 0.567 | 0.692 | 0.509 | 0.0989 |
| 0.40 | 0.459 | 0.453 | 0.35 | 0.129 |
| 0.45 | 0.399 | 0.39 | 0.343 | 0.184 |
| 0.50 | 0.381 | 0.405 | 0.408 | 0.27 |
| 0.55 | 0.398 | 0.465 | 0.528 | 0.4 |
| 0.60 | 0.459 | 0.569 | 0.716 | 0.596 |
| 0.65 | 0.567 | 0.73 | 0.984 | 0.876 |
| 0.70 | 0.799 | 1.05 | 1.36 | 1.27 |
| 0.75 | 1.49 | 2.04 | 2.06 | 1.97 |
| 0.80 | 4.34 | 6.02 | 4.81 | 4.48 |
| 0.85 | 17.5 | 22.8 | 19.6 | 18.2 |

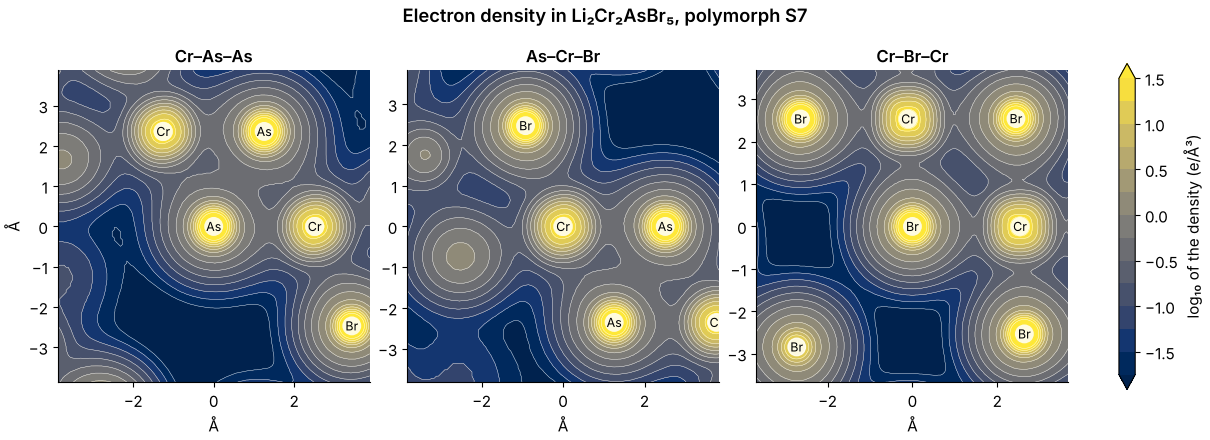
The density of all electrons in planes through Cr–As–As, As–Cr–Br and Cr–Br–Cr, with contours a quarter of a decade apart. Atoms within 0.35 Å of a plane are labelled.

The electron localisation function, ELF, is near 1 where electrons pair, 0.5 in a uniform gas, and near 0 between closed shells. It was found from the smooth valence orbitals, as the mean of the two spins', on a grid of 24×48×108 points, so it is only qualitative near a nucleus, and means nothing inside the cores. These are its values along the same lines.

| Share | As–As | Cr–As | Cr–Br | Li–Br |
| --- | --- | --- | --- | --- |
| 0.25 | 0.53 | 0.65 | 0.56 | 0.03 |
| 0.30 | 0.59 | 0.39 | 0.29 | 0.01 |
| 0.35 | 0.59 | 0.19 | 0.10 | 0.06 |
| 0.40 | 0.59 | 0.17 | 0.09 | 0.34 |
| 0.45 | 0.60 | 0.29 | 0.27 | 0.67 |
| 0.50 | 0.61 | 0.51 | 0.59 | 0.80 |
| 0.55 | 0.60 | 0.65 | 0.80 | 0.85 |
| 0.60 | 0.59 | 0.71 | 0.86 | 0.87 |
| 0.65 | 0.59 | 0.73 | 0.88 | 0.89 |
| 0.70 | 0.59 | 0.71 | 0.87 | 0.88 |
| 0.75 | 0.53 | 0.64 | 0.84 | 0.86 |

| Pair | Mean ELF where the density is least |
| --- | --- |
| As–As | 0.61 |
| Cr–As | 0.34 |
| Cr–Br | 0.17 |
| Li–Br | 0.02 |

Its maxima above 0.6 that lie over 0.45 Å from every nucleus mark bonding pairs, lone pairs, or the closed outer shell of an anion or a cation. One this close to a heavy atom can lie inside its core. In a void with almost no density the function is unreliable. Those over 0.5 Å beyond the nearest atom's covalent radius aren't listed. This is the highest beside each site.

| Nearest site | ELF | Fractional position | Distance (Å) | Next nearest | Its distance (Å) |
| --- | --- | --- | --- | --- | --- |
| Br10 | 0.91 | 0.500 0.188 0.657 | 0.86 | Cr3 | 3.06 |
| Br4 | 0.91 | 0.000 0.625 0.102 | 0.87 | Cr1 | 3.09 |
| Br6 | 0.91 | 0.000 0.250 0.093 | 0.87 | Cr1 | 3.03 |
| Br9 | 0.91 | 0.500 0.562 0.657 | 0.80 | Cr3 | 3.02 |
| Br1 | 0.90 | 0.500 0.896 0.009 | 0.78 | Cr1 | 2.28 |
| Br8 | 0.90 | 0.000 0.917 0.750 | 0.74 | Cr3 | 2.32 |
| Br7 | 0.89 | 0.167 0.729 0.454 | 0.86 | Li4 | 1.80 |
| Br3 | 0.89 | 0.667 0.938 0.306 | 0.83 | Li3 | 1.85 |
| Br2 | 0.89 | 0.500 0.479 0.250 | 0.85 | Li1 | 2.71 |
| Br5 | 0.89 | 0.000 0.375 0.500 | 0.82 | Li4 | 2.50 |
| As2 | 0.85 | 0.000 0.458 0.991 | 1.20 | Cr4 | 2.62 |
| As1 | 0.85 | 0.500 0.375 0.759 | 1.27 | Cr2 | 2.81 |
| Cr3 | 0.78 | 0.000 0.792 0.620 | 0.51 | Br9 | 2.21 |
| Cr1 | 0.78 | 0.500 0.896 0.139 | 0.47 | Br4 | 2.24 |
| Cr4 | 0.77 | 0.000 0.625 0.870 | 0.50 | As2 | 2.28 |
| Cr2 | 0.77 | 0.625 0.146 0.861 | 0.48 | Br8 | 2.34 |

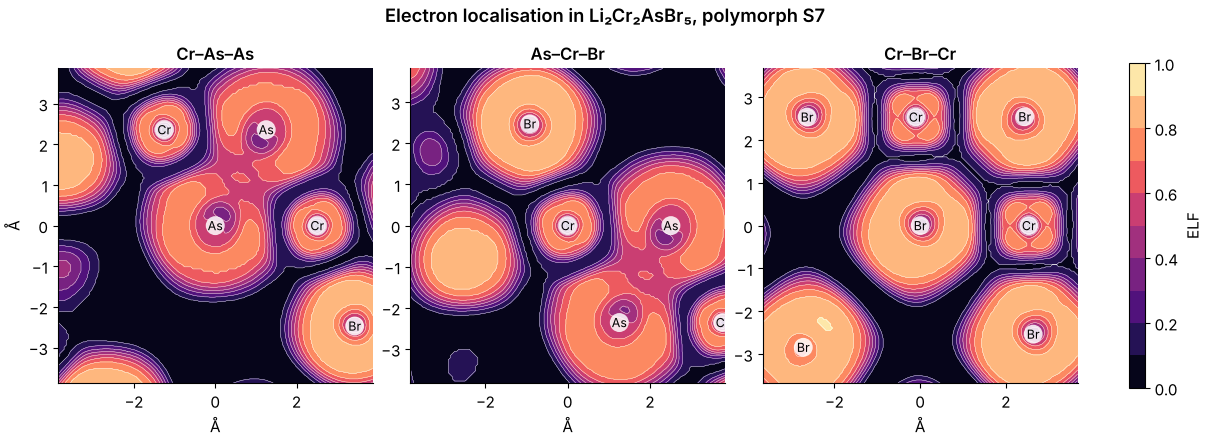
The electron localisation function of the valence electrons in planes through Cr–As–As, As–Cr–Br and Cr–Br–Cr. Atoms within 0.35 Å of a plane are labelled, and values inside their cores mean nothing. Any specks or ragged edges where the density is low are numerical noise.

VASP averages an electron's electrostatic energy in the smooth density over a small sphere round each nucleus. Between atoms of one element, a lower energy tends to bind the core electrons more tightly. It isn't a core level, which also feels exchange and correlation, and the true shape of the atom's own shells inside its sphere. So calculated core levels can split by more or less. These are VASP's values in eV, with the atoms in order of atomic number.

```
 average (electrostatic) potential at core
       1 -43.6673       2 -43.7634       3 -43.7619       4 -43.6702       5-100.2792
       6-100.5103       7-100.2817       8-100.5096       9 -39.5943      10 -39.5947
      11 -69.1398      12 -67.6924      13 -68.0091      14 -68.3389      15 -67.6930
      16 -68.2713      17 -68.0118      18 -69.1390      19 -68.2740      20 -68.3411
```

| Site | Energy at the core (eV) | Below the element's mean (eV) | Madelung potential of the Bader charges (V) | Of the nominal charges (V) |
| --- | --- | --- | --- | --- |
| Li1 | -43.667 | -0.05 | -8.19 | -2.73 |
| Li2 | -43.763 | +0.05 | -8.26 | -2.65 |
| Li3 | -43.762 | +0.05 | -8.26 | -2.64 |
| Li4 | -43.670 | -0.05 | -8.18 | -2.70 |
| Cr1 | -100.279 | -0.12 | -10.17 | -17.05 |
| Cr2 | -100.510 | +0.12 | -7.70 | -35.01 |
| Cr3 | -100.282 | -0.11 | -10.16 | -17.03 |
| Cr4 | -100.510 | +0.11 | -7.70 | -35.02 |
| As1 | -39.594 | 0.00 | +4.88 | +7.16 |
| As2 | -39.595 | 0.00 | +4.88 | +7.15 |
| Br1 | -69.140 | +0.85 | +7.52 | +9.72 |
| Br2 | -67.692 | -0.60 | +8.06 | +14.50 |
| Br3 | -68.009 | -0.28 | +8.92 | +18.05 |
| Br4 | -68.339 | +0.05 | +5.71 | +13.01 |
| Br5 | -67.693 | -0.60 | +8.06 | +14.50 |
| Br6 | -68.271 | -0.02 | +5.33 | +12.33 |
| Br7 | -68.012 | -0.28 | +8.93 | +18.06 |
| Br8 | -69.139 | +0.85 | +7.52 | +9.72 |
| Br9 | -68.274 | -0.02 | +5.33 | +12.39 |
| Br10 | -68.341 | +0.05 | +5.71 | +13.00 |

The Madelung potentials are Ewald sums over point charges at the other nuclei. A higher one binds electrons more tightly, but it leaves out the atom's own charge and the shapes of its neighbours, so it need not follow small shifts. Their energy, E = ½ Σ qV, is -3.29 eV per atom with the Bader charges and -12.53 with the nominal ones.

## Thermal expansion and heat capacity of polymorph S7

The phonons here are calculated in the learned interatomic potential that was used for the structure search.

A harmonic crystal doesn't expand. A real one does because its frequencies change with strain, so that straining it can lower the phonons' free energy at the cost of some elastic energy. Two routes are taken. The first expands to first order about the static structure, which gives every direction. The second finds the least of the free energy over several volumes, which also gives the bulk modulus against temperature, but it keeps the static shape of the cell at each volume. Neither includes the change of frequency that the phonons' own amplitudes bring.

### Polymorph S7

The structure (Pm, 20 atoms) was taken from DFT and relaxed again in the learned potential, since phonons need a structure at rest in the forces that are used. Its volume went from 24.178 to 23.928 Å³ per atom, a change of −1.0%, and the furthest that an atom moved within the cell was 0.068 Å. The conventional cell is then a = 7.452, b = 3.641 and c = 17.805 Å, with α = 90.0°, β = 97.8° and γ = 90.0°.

The force constants come from moving each of the 20 atoms of the primitive cell by ±0.02 Å along three axes, in a supercell of 1700 atoms whose shortest repeat is 36.9 Å. On a mesh of 20×10×4 wave vectors, which avoids Γ, the frequencies reach 11.49 THz and average 4.55 THz. The lowest is 0.19 THz, so none is imaginary.

The mesh's modes are spread as follows, per atom of the crystal. Each mode is divided among the elements by their shares of its kinetic energy.

| Frequency (THz) | All | Li | Cr | As | Br |
| --- | --- | --- | --- | --- | --- |
| 0.00 to 0.38 | 0.0027 | 0.0001 | 0.0005 | 0.0003 | 0.0019 |
| 0.38 to 0.77 | 0.0230 | 0.0004 | 0.0045 | 0.0043 | 0.0139 |
| 0.77 to 1.15 | 0.0614 | 0.0008 | 0.0124 | 0.0086 | 0.0395 |
| 1.15 to 1.53 | 0.1128 | 0.0017 | 0.0195 | 0.0120 | 0.0796 |
| 1.53 to 1.92 | 0.2137 | 0.0056 | 0.0261 | 0.0158 | 0.1662 |
| 1.92 to 2.30 | 0.2004 | 0.0055 | 0.0250 | 0.0172 | 0.1526 |
| 2.30 to 2.68 | 0.1861 | 0.0036 | 0.0197 | 0.0142 | 0.1486 |
| 2.68 to 3.07 | 0.2076 | 0.0052 | 0.0208 | 0.0254 | 0.1562 |
| 3.07 to 3.45 | 0.2363 | 0.0203 | 0.0447 | 0.0302 | 0.1411 |
| 3.45 to 3.83 | 0.2473 | 0.0179 | 0.0427 | 0.0200 | 0.1665 |
| 3.83 to 4.21 | 0.1778 | 0.0150 | 0.0224 | 0.0101 | 0.1303 |
| 4.21 to 4.60 | 0.1551 | 0.0343 | 0.0139 | 0.0258 | 0.0811 |
| 4.60 to 4.98 | 0.1500 | 0.0102 | 0.0184 | 0.0202 | 0.1012 |
| 4.98 to 5.36 | 0.1415 | 0.0589 | 0.0203 | 0.0297 | 0.0326 |
| 5.36 to 5.75 | 0.0689 | 0.0269 | 0.0194 | 0.0139 | 0.0087 |
| 5.75 to 6.13 | 0.0575 | 0.0036 | 0.0297 | 0.0163 | 0.0080 |
| 6.13 to 6.51 | 0.0575 | 0.0019 | 0.0381 | 0.0093 | 0.0082 |
| 6.51 to 6.90 | 0.0005 | 0.0004 | 0.0000 | 0.0000 | 0.0000 |
| 6.90 to 7.28 | 0.0100 | 0.0000 | 0.0073 | 0.0000 | 0.0027 |
| 7.28 to 7.66 | 0.0576 | 0.0018 | 0.0419 | 0.0000 | 0.0139 |
| 7.66 to 8.05 | 0.2520 | 0.1300 | 0.0829 | 0.0217 | 0.0174 |
| 8.05 to 8.43 | 0.1631 | 0.0704 | 0.0681 | 0.0049 | 0.0197 |
| 8.43 to 8.81 | 0.0392 | 0.0148 | 0.0184 | 0.0000 | 0.0061 |
| 8.81 to 9.20 | 0.0210 | 0.0194 | 0.0007 | 0.0000 | 0.0009 |
| 9.20 to 9.58 | 0.0320 | 0.0305 | 0.0008 | 0.0000 | 0.0007 |
| 9.58 to 9.96 | 0.0300 | 0.0289 | 0.0005 | 0.0000 | 0.0006 |
| 9.96 to 10.34 | 0.0240 | 0.0230 | 0.0004 | 0.0000 | 0.0006 |
| 10.34 to 10.73 | 0.0270 | 0.0260 | 0.0004 | 0.0000 | 0.0006 |
| 10.73 to 11.11 | 0.0230 | 0.0224 | 0.0002 | 0.0000 | 0.0004 |
| 11.11 to 11.49 | 0.0210 | 0.0205 | 0.0002 | 0.0000 | 0.0003 |

#### Heat capacity and entropy

With x = hν/kT, a mode adds k·x²eˣ/(eˣ − 1)² to the heat capacity, k[x/(eˣ − 1) − ln(1 − e⁻ˣ)] to the entropy, and hν/2 + kT ln(1 − e⁻ˣ) to the free energy. These are averaged over the mesh, and given per atom. The mean square frequency is 27.17 THz², which corresponds to a Debye temperature of (h/k)·√(5⟨ν²⟩/3) = 323 K.

| T (K) | Free energy (meV) | Energy (meV) | Entropy (k) | Cv (k) | Cv (J/(g K)) |
| --- | --- | --- | --- | --- | --- |
| 0 | 28.22 | 28.22 | 0.0000 | 0.0000 | 0.0000 |
| 30 | 28.03 | 28.67 | 0.2479 | 0.5431 | 0.0762 |
| 40 | 27.73 | 29.27 | 0.4467 | 0.8506 | 0.1194 |
| 50 | 27.25 | 30.13 | 0.6671 | 1.1298 | 0.1586 |
| 75 | 25.20 | 33.19 | 1.2351 | 1.6737 | 0.2349 |
| 100 | 21.96 | 37.21 | 1.7704 | 2.0416 | 0.2866 |
| 125 | 17.61 | 41.90 | 2.2544 | 2.2898 | 0.3214 |
| 150 | 12.28 | 47.02 | 2.6879 | 2.4597 | 0.3453 |
| 200 | −0.95 | 58.11 | 3.4266 | 2.6636 | 0.3739 |
| 250 | −17.06 | 69.84 | 4.0340 | 2.7734 | 0.3893 |
| 300 | −35.57 | 81.94 | 4.5458 | 2.8380 | 0.3984 |
| 350 | −56.13 | 94.27 | 4.9866 | 2.8788 | 0.4041 |
| 400 | −78.47 | 106.73 | 5.3729 | 2.9061 | 0.4079 |
| 450 | −102.37 | 119.30 | 5.7163 | 2.9252 | 0.4106 |
| 500 | −127.68 | 131.93 | 6.0253 | 2.9390 | 0.4126 |
| 600 | −181.98 | 157.35 | 6.5629 | 2.9573 | 0.4151 |
| 700 | −240.55 | 182.88 | 7.0196 | 2.9685 | 0.4167 |
| 800 | −302.79 | 208.50 | 7.4165 | 2.9758 | 0.4177 |
| 900 | −368.24 | 234.16 | 7.7674 | 2.9808 | 0.4184 |
| 1000 | −436.55 | 259.87 | 8.0816 | 2.9845 | 0.4189 |

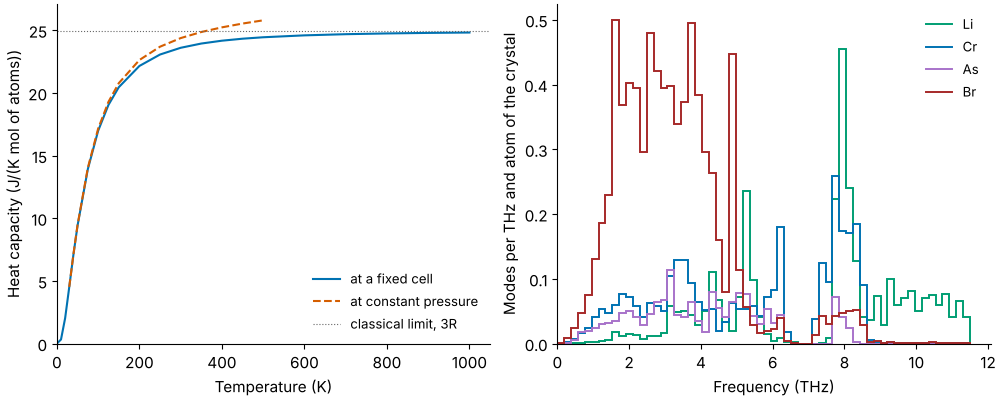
The lattice's heat capacity in S7 (left), and the density of the phonons from which it comes, divided among the elements by their shares of each mode's kinetic energy (right). The curve at constant pressure ends before the strain from warming passes 1.7% in the mean or 3% in one direction.

#### Stiffness

The cell was strained by ±0.6% in each of the six Voigt directions, with shears as engineering strains, and its atoms were relaxed each time. x, y and z are the Cartesian axes in which the conventional cell's unit vectors are a = (−1.000, 0.000, 0.000), b = (0.000, 1.000, 0.000), c = (0.135, 0.000, −0.991). Stresses are in GPa, and positive in tension.

| Strain | xx | yy | zz | yz | xz | xy | Energy (meV/atom) | Largest shift (Å) |
| --- | --- | --- | --- | --- | --- | --- | --- | --- |
| +xx | 0.311 | 0.070 | 0.075 | 0.000 | 0.002 | 0.000 | 0.140 | 0.013 |
| −xx | −0.326 | −0.075 | −0.079 | 0.000 | −0.002 | 0.000 | 0.145 | 0.013 |
| +yy | 0.072 | 0.475 | 0.062 | 0.000 | 0.001 | 0.000 | 0.214 | 0.008 |
| −yy | −0.074 | −0.492 | −0.062 | 0.000 | 0.000 | 0.000 | 0.219 | 0.008 |
| +zz | 0.074 | 0.060 | 0.157 | 0.000 | −0.004 | 0.000 | 0.072 | 0.009 |
| −zz | −0.079 | −0.063 | −0.173 | 0.000 | 0.004 | 0.000 | 0.076 | 0.008 |
| +yz | 0.000 | 0.000 | −0.001 | 0.048 | 0.000 | 0.001 | 0.021 | 0.014 |
| −yz | 0.000 | 0.000 | −0.001 | −0.048 | 0.000 | −0.001 | 0.021 | 0.014 |
| +xz | 0.002 | 0.000 | −0.006 | 0.000 | 0.037 | 0.000 | 0.016 | 0.015 |
| −xz | −0.002 | −0.001 | 0.003 | 0.000 | −0.036 | 0.000 | 0.016 | 0.016 |
| +xy | −0.001 | −0.001 | −0.001 | 0.001 | 0.000 | 0.093 | 0.042 | 0.011 |
| −xy | −0.001 | −0.001 | −0.001 | −0.001 | 0.000 | −0.093 | 0.041 | 0.011 |

Each column of the stiffness is the difference between two such stresses over 0.012. So C₁₁ = (0.311 − (−0.326))/0.012 = 53.1 GPa. Making the matrix symmetric and giving it the relaxed structure's symmetry changes no entry by more than 0.1 GPa.

| C (GPa) | xx | yy | zz | yz | xz | xy |
| --- | --- | --- | --- | --- | --- | --- |
| xx | 53.1 | 12.1 | 12.8 | 0.0 | 0.3 | 0.0 |
| yy | 12.1 | 80.6 | 10.3 | 0.0 | 0.1 | 0.0 |
| zz | 12.8 | 10.3 | 27.5 | 0.0 | −0.7 | 0.0 |
| yz | 0.0 | 0.0 | 0.0 | 7.9 | 0.0 | 0.2 |
| xz | 0.3 | 0.1 | −0.7 | 0.0 | 6.1 | 0.0 |
| xy | 0.0 | 0.0 | 0.0 | 0.2 | 0.0 | 15.5 |

Its least eigenvalue is 6.0 GPa, so it resists every strain. Its inverse is the compliance S, and one over the sum of S's upper left nine entries is the static bulk modulus under even pressure, 21.6 GPa.

#### Grüneisen parameters

The force constants were calculated again in each of the twelve strained cells. A mode with eigenvector e and angular frequency ω then has γᵢ = −⟨e|∂D/∂εᵢ|e⟩/(2ω²) = −∂ln ω/∂εᵢ, where D is the dynamical matrix, and its volume parameter is the mean of γ along x, y and z. The optical modes at Γ are these. Each tensor is given the relaxed structure's symmetry, since a supercell can have less. Modes within 0.005 THz share their mean. No separate long-range electric term is added to the phonons, so the splitting of longitudinal from transverse optical modes is missing at Γ and rough near it.

| Mode | THz | Mostly | γ xx | γ yy | γ zz | γ volume |
| --- | --- | --- | --- | --- | --- | --- |
| 4 | 0.50 | Br 58% | 1.03 | 1.44 | 6.02 | 2.83 |
| 5 | 0.57 | Br 50% | 1.03 | 0.25 | 3.67 | 1.65 |
| 6 | 0.95 | Br 76% | 0.62 | −0.37 | 2.17 | 0.81 |
| 7 | 0.96 | Br 76% | −0.22 | 0.54 | 2.50 | 0.94 |
| 8 | 1.21 | Br 50% | 2.90 | 2.38 | 7.32 | 4.20 |
| 9 | 1.35 | Br 75% | −0.13 | 0.50 | 5.86 | 2.08 |
| 10 | 1.40 | Br 81% | 0.16 | 1.01 | 3.13 | 1.43 |
| 11 | 1.48 | Br 82% | 0.95 | −0.28 | 1.79 | 0.82 |
| 12 | 1.55 | Br 74% | −0.78 | 0.24 | 3.72 | 1.06 |
| 13 | 1.68 | Br 87% | 1.25 | 0.87 | 5.22 | 2.45 |
| 14 | 1.86 | Br 65% | 0.00 | 0.76 | 2.77 | 1.17 |
| 15 | 2.03 | Br 91% | −0.87 | −0.20 | 2.34 | 0.42 |
| 16 | 2.12 | Br 88% | 1.05 | 0.81 | 2.44 | 1.43 |
| 17 | 2.14 | Br 92% | 0.48 | −0.60 | 1.49 | 0.46 |
| 18 | 2.27 | Br 60% | −0.82 | 1.81 | 0.54 | 0.51 |
| 19 | 2.45 | Br 51% | 3.06 | 3.71 | 1.24 | 2.67 |
| 20 | 2.47 | Br 97% | 2.88 | 3.03 | 0.79 | 2.23 |
| 21 | 2.49 | Br 99% | 2.84 | 2.78 | 0.91 | 2.18 |
| 22 | 2.50 | Br 95% | 0.17 | 0.28 | 1.10 | 0.52 |
| 23 | 2.65 | Br 61% | 2.78 | 1.14 | 2.67 | 2.20 |
| 24 | 3.01 | Br 94% | 0.39 | 0.10 | 2.71 | 1.07 |
| 25 | 3.41 | Br 90% | 0.11 | −0.10 | 2.08 | 0.70 |
| 26 | 3.53 | Cr 53% | 0.94 | −0.16 | 2.72 | 1.17 |
| 27 | 3.53 | Cr 46% | 0.01 | −0.56 | 4.63 | 1.36 |
| 28 | 3.67 | Br 56% | 3.19 | 1.16 | 1.07 | 1.81 |
| 29 | 3.72 | Br 48% | 1.63 | 0.36 | 1.47 | 1.15 |
| 30 | 3.77 | Br 100% | 0.23 | 1.47 | −0.40 | 0.43 |
| 31 | 3.77 | Br 100% | 0.23 | 1.47 | −0.40 | 0.43 |
| 32 | 4.07 | Br 78% | 0.28 | 0.63 | 2.27 | 1.06 |
| 33 | 4.13 | Br 92% | 2.46 | 1.10 | 0.73 | 1.43 |
| 34 | 4.14 | Br 94% | 2.60 | 1.06 | 0.59 | 1.42 |
| 35 | 4.35 | As 58% | −1.27 | 1.42 | −0.45 | −0.10 |
| 36 | 4.38 | Li 89% | −0.22 | −0.28 | 5.22 | 1.57 |
| 37 | 4.95 | Br 60% | 0.39 | 0.15 | 1.10 | 0.55 |
| 38 | 5.01 | Br 97% | 0.75 | 0.65 | −0.07 | 0.44 |
| 39 | 5.09 | Br 55% | 0.68 | 0.62 | 0.90 | 0.74 |
| 40 | 5.48 | Cr 74% | 1.34 | 1.78 | 0.46 | 1.19 |
| 41 | 5.54 | Cr 59% | 1.55 | 1.00 | 0.21 | 0.92 |
| 42 | 5.57 | As 54% | −0.52 | 0.36 | −0.10 | −0.09 |
| 43 | 5.85 | Cr 50% | 0.86 | 1.67 | 0.27 | 0.94 |
| 44 | 5.95 | As 66% | 1.38 | 0.81 | 0.43 | 0.87 |
| 45 | 6.04 | Li 81% | −0.23 | −0.73 | 1.61 | 0.21 |
| 46 | 6.60 | Li 83% | −0.45 | −0.39 | 0.52 | −0.11 |
| 47 | 7.42 | Cr 74% | 0.25 | 1.65 | −0.18 | 0.57 |
| 48 | 7.42 | Cr 74% | 0.25 | 1.65 | −0.18 | 0.57 |
| 49 | 7.71 | Li 94% | 3.60 | 3.18 | 0.70 | 2.49 |
| 50 | 7.74 | Li 91% | 3.65 | 3.85 | 0.39 | 2.63 |
| 51 | 7.79 | Li 96% | 3.57 | 2.91 | 0.68 | 2.39 |
| 52 | 7.83 | Li 91% | 3.51 | 3.59 | 0.34 | 2.48 |
| 53 | 7.88 | Li 97% | 3.47 | 2.92 | 0.14 | 2.17 |
| 54 | 7.90 | Li 95% | 3.61 | 2.77 | 0.12 | 2.17 |
| 55 | 7.92 | Cr 70% | 1.65 | 0.74 | 0.60 | 0.99 |
| 56 | 8.25 | Cr 67% | 1.10 | 0.72 | 0.30 | 0.70 |
| 57 | 8.53 | Cr 73% | 0.18 | 1.35 | −0.12 | 0.47 |
| 58 | 8.55 | Cr 72% | 0.20 | 1.37 | −0.12 | 0.48 |
| 59 | 11.39 | Li 99% | 1.58 | 1.69 | 0.07 | 1.11 |
| 60 | 11.40 | Li 99% | 1.48 | 1.73 | 0.08 | 1.10 |

Over the whole mesh, with the branches numbered by frequency at each wave vector:

| Branch | Range (THz) | Mean γ | Its standard deviation | Heat capacity at 300 K (k) | Mostly |
| --- | --- | --- | --- | --- | --- |
| 1 | 0.19 to 1.64 | 1.02 | 0.59 | 0.997 | Br 67% |
| 2 | 0.26 to 1.66 | 1.48 | 0.32 | 0.996 | Br 81% |
| 3 | 0.37 to 1.99 | 1.24 | 0.68 | 0.995 | Br 73% |
| 4 | 0.53 to 2.04 | 1.21 | 0.73 | 0.995 | Br 71% |
| 5 | 0.58 to 2.08 | 1.20 | 0.71 | 0.994 | Br 72% |
| 6 | 0.87 to 2.10 | 1.26 | 0.59 | 0.994 | Br 74% |
| 7 | 0.99 to 2.17 | 1.36 | 0.68 | 0.993 | Br 74% |
| 8 | 1.03 to 2.23 | 1.11 | 0.69 | 0.993 | Br 72% |
| 9 | 1.27 to 2.47 | 1.25 | 0.48 | 0.992 | Br 76% |
| 10 | 1.42 to 2.52 | 1.23 | 0.57 | 0.991 | Br 70% |
| 11 | 1.50 to 2.61 | 1.02 | 0.38 | 0.990 | Br 76% |
| 12 | 1.58 to 2.69 | 1.17 | 0.50 | 0.990 | Br 77% |
| 13 | 1.68 to 2.84 | 1.12 | 0.44 | 0.988 | Br 71% |
| 14 | 1.76 to 2.88 | 1.07 | 0.43 | 0.987 | Br 82% |
| 15 | 1.85 to 3.00 | 1.04 | 0.35 | 0.986 | Br 75% |
| 16 | 2.06 to 3.05 | 1.11 | 0.32 | 0.985 | Br 78% |
| 17 | 2.17 to 3.15 | 0.99 | 0.27 | 0.984 | Br 69% |
| 18 | 2.20 to 3.17 | 1.04 | 0.31 | 0.983 | Br 73% |
| 19 | 2.30 to 3.20 | 1.20 | 0.40 | 0.982 | Br 74% |
| 20 | 2.48 to 3.23 | 1.30 | 0.40 | 0.981 | Br 70% |
| 21 | 2.50 to 3.29 | 1.40 | 0.43 | 0.981 | Br 66% |
| 22 | 2.52 to 3.33 | 1.50 | 0.35 | 0.980 | Br 63% |
| 23 | 2.67 to 3.44 | 1.35 | 0.33 | 0.979 | Br 65% |
| 24 | 2.97 to 3.55 | 0.98 | 0.37 | 0.977 | Br 75% |
| 25 | 3.22 to 3.57 | 0.76 | 0.39 | 0.976 | Br 69% |
| 26 | 3.26 to 3.65 | 1.11 | 0.45 | 0.975 | Br 66% |
| 27 | 3.32 to 3.74 | 1.28 | 0.42 | 0.973 | Br 60% |
| 28 | 3.45 to 3.78 | 1.25 | 0.40 | 0.972 | Br 63% |
| 29 | 3.58 to 3.91 | 1.38 | 0.32 | 0.971 | Br 67% |
| 30 | 3.66 to 3.99 | 1.20 | 0.31 | 0.969 | Br 78% |
| 31 | 3.75 to 4.02 | 1.18 | 0.36 | 0.968 | Br 76% |
| 32 | 3.80 to 4.09 | 1.20 | 0.29 | 0.967 | Br 73% |
| 33 | 3.90 to 4.26 | 1.29 | 0.26 | 0.965 | Br 71% |
| 34 | 4.08 to 4.31 | 1.08 | 0.19 | 0.963 | Br 77% |
| 35 | 4.22 to 4.49 | 0.66 | 0.63 | 0.960 | Br 44% |
| 36 | 4.30 to 4.52 | 0.71 | 0.49 | 0.960 | Br 49% |
| 37 | 4.52 to 4.92 | 0.54 | 0.55 | 0.955 | Br 36% |
| 38 | 4.63 to 5.01 | 0.67 | 0.27 | 0.951 | Br 70% |
| 39 | 4.76 to 5.08 | 0.58 | 0.15 | 0.950 | Br 86% |
| 40 | 4.80 to 5.47 | 0.75 | 0.26 | 0.949 | Br 58% |
| 41 | 4.94 to 5.50 | 0.15 | 0.44 | 0.944 | As 48% |
| 42 | 5.00 to 5.62 | 0.54 | 0.29 | 0.942 | Li 64% |
| 43 | 5.15 to 5.86 | 0.56 | 0.19 | 0.941 | Li 73% |
| 44 | 5.18 to 5.93 | 0.88 | 0.29 | 0.937 | Cr 34% |
| 45 | 5.83 to 6.33 | 1.02 | 0.12 | 0.925 | Cr 62% |
| 46 | 6.02 to 6.53 | 1.02 | 0.17 | 0.922 | Cr 60% |
| 47 | 7.25 to 7.82 | 0.82 | 0.51 | 0.887 | Cr 65% |
| 48 | 7.25 to 7.88 | 0.78 | 0.37 | 0.887 | Cr 66% |
| 49 | 7.66 to 7.89 | 1.34 | 0.67 | 0.881 | Cr 49% |
| 50 | 7.71 to 7.96 | 1.51 | 0.65 | 0.879 | Li 42% |
| 51 | 7.81 to 7.98 | 1.92 | 0.58 | 0.877 | Li 72% |
| 52 | 7.84 to 8.06 | 1.97 | 0.46 | 0.876 | Li 76% |
| 53 | 7.91 to 8.22 | 2.00 | 0.47 | 0.872 | Li 75% |
| 54 | 7.96 to 8.32 | 1.35 | 0.55 | 0.869 | Cr 44% |
| 55 | 8.08 to 8.62 | 0.89 | 0.48 | 0.865 | Cr 58% |
| 56 | 8.10 to 8.63 | 0.99 | 0.52 | 0.864 | Cr 54% |
| 57 | 8.46 to 9.75 | 1.48 | 0.35 | 0.841 | Li 82% |
| 58 | 8.50 to 10.45 | 1.51 | 0.29 | 0.830 | Li 90% |
| 59 | 9.67 to 11.30 | 1.25 | 0.09 | 0.798 | Li 97% |
| 60 | 9.88 to 11.49 | 1.17 | 0.08 | 0.783 | Li 97% |

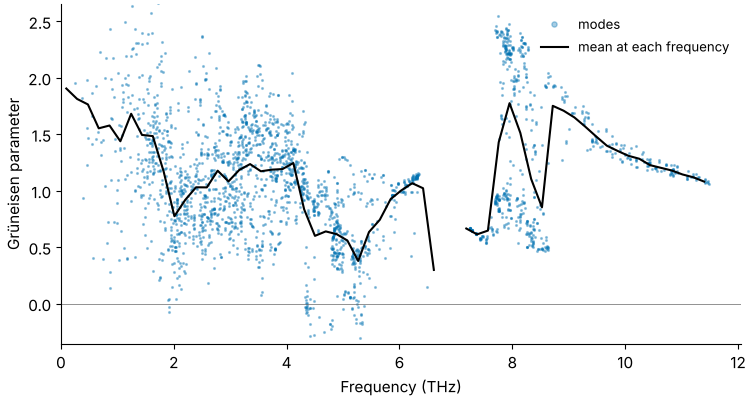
The volume Grüneisen parameters of 2,500 modes of S7 picked at random from the mesh, of which 15 lie outside the plot. A positive one softens as the crystal swells. Modes with a negative one hold 2.0% of the heat capacity at 300 K.

#### Expansion to first order

Warming at a fixed cell builds up a thermal pressure, positive in compression, whose slope with temperature is Σ c·γᵢ/V over the modes, where c is a mode's heat capacity. Letting the cell yield turns that into α = S·Σ c·γ/V. At 300 K, Cv = 2.8380 k per atom and V = 23.928 Å³ per atom, so Cv/V = 1.6375 MPa/K.

| Direction | γ, weighted by heat capacity | Thermal pressure's slope (MPa/K) | α (10⁻⁶/K) |
| --- | --- | --- | --- |
| xx | 1.005 | 1.646 | 12.67 |
| yy | 1.082 | 1.772 | 11.71 |
| zz | 1.275 | 2.088 | 65.44 |
| yz | 0.000 | 0.000 | 0.00 |
| xz | −0.053 | −0.086 | −7.57 |
| xy | 0.000 | 0.000 | 0.00 |

The first three add up to a volume coefficient of 89.8×10⁻⁶/K, and the shears are engineering strains. The tensor's principal values are 11.7, 12.4, 65.7×10⁻⁶/K. Zero-point motion alone swells the static cell by 0.86% in volume. The heat capacity at constant pressure adds T·V·α·C·α, which is 0.0930 k per atom at 300 K.

| T (K) | γ = αBV/Cv | α along a (10⁻⁶/K) | along b | along c | α volume | Volume over the static one (%) | Cp (J/(K mol of atoms)) |
| --- | --- | --- | --- | --- | --- | --- | --- |
| 30 | 1.688 | −1.21 | −0.72 | 24.84 | 24.53 | 0.883 | 4.523 |
| 40 | 1.561 | −1.10 | −0.28 | 35.20 | 35.52 | 0.913 | 7.093 |
| 50 | 1.476 | −0.65 | 0.44 | 43.24 | 44.61 | 0.953 | 9.433 |
| 75 | 1.350 | 1.53 | 2.81 | 55.03 | 60.47 | 1.086 | 14.016 |
| 100 | 1.285 | 4.15 | 5.13 | 60.20 | 70.21 | 1.251 | 17.146 |
| 125 | 1.249 | 6.43 | 6.98 | 62.59 | 76.50 | 1.435 | 19.285 |
| 150 | 1.226 | 8.20 | 8.36 | 63.80 | 80.69 | 1.631 | 20.773 |
| 200 | 1.202 | 10.53 | 10.13 | 64.87 | 85.65 | 2.049 | 22.621 |
| 250 | 1.190 | 11.86 | 11.11 | 65.29 | 88.28 | 2.484 | 23.684 |
| 300 | 1.183 | 12.67 | 11.71 | 65.49 | 89.82 | 2.930 | 24.370 |
| 350 | 1.179 | 13.19 | 12.09 | 65.60 | 90.79 | 3.381 | 24.855 |
| 400 | 1.176 | 13.54 | 12.34 | 65.67 | 91.43 | 3.837 | 25.227 |
| 450 | 1.174 | 13.79 | 12.52 | 65.71 | 91.89 | 4.295 | 25.529 |
| 500 | 1.173 | 13.97 | 12.65 | 65.74 | 92.21 | 4.756 | 25.787 |

Under 30 K the mesh is too coarse for the few modes that count. By 600 K the strain from warming has passed 1.7% in the mean or 3% in one direction, and a theory of first order gives no value.

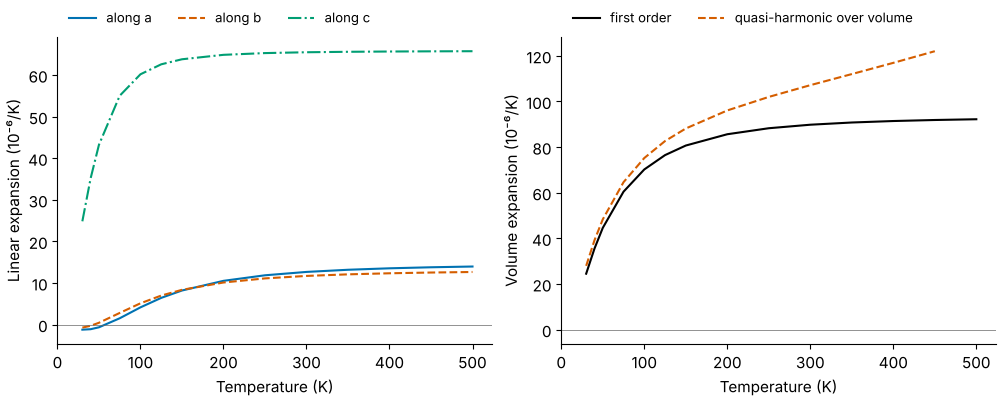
The coefficients of thermal expansion of S7, along the conventional cell's axes to first order (left) and of its volume (right). The first-order curves end before the strain from warming passes 1.7% in the mean or 3% in one direction. The quasi-harmonic curve ends where its least free energy leaves the volumes in the fit, or at 1,000 K.

#### The quasi-harmonic approximation over volume

At each of these volumes the cell's shape and the atoms were relaxed in the static potential, and the phonons were calculated again. Energies are in meV per atom, the static one being measured from the static minimum.

| Change (%) | Volume (Å³/atom) | Static energy | Static pressure (GPa) | Lowest mode (THz) | Mean (THz) | Phonons' free energy at 0 K | 300 K | 600 K | 900 K | In the fit |
| --- | --- | --- | --- | --- | --- | --- | --- | --- | --- | --- |
| −3.5 | 23.091 | 2.18 | 0.875 | 0.20 | 4.716 | 29.25 | −32.27 | −175.60 | −358.73 | yes |
| −2.0 | 23.450 | 0.68 | 0.471 | 0.19 | 4.642 | 28.79 | −33.68 | −178.33 | −362.80 | yes |
| −1.0 | 23.689 | 0.17 | 0.226 | 0.19 | 4.594 | 28.50 | −34.63 | −180.15 | −365.52 | yes |
| 0.0 | 23.928 | 0.00 | 0.000 | 0.18 | 4.548 | 28.22 | −35.57 | −181.98 | −368.24 | yes |
| 1.0 | 24.168 | 0.16 | −0.206 | 0.18 | 4.505 | 27.95 | −36.51 | −183.81 | −370.96 | yes |
| 2.0 | 24.407 | 0.60 | −0.391 | 0.17 | 4.466 | 27.70 | −37.41 | −185.56 | −373.58 | yes |
| 3.5 | 24.766 | 1.75 | −0.625 | 0.15 | 4.414 | 27.38 | −38.71 | −188.10 | −377.37 | yes |
| 5.0 | 25.125 | 3.35 | −0.791 | 0.14 | 4.373 | 27.13 | −39.91 | −190.45 | −380.88 | yes |
| 7.0 | 25.603 | 5.93 | −0.921 | 0.11 | 4.358 | 27.03 | −40.60 | −191.81 | −382.92 | no |
| 9.5 | 26.201 | 9.64 | −1.047 | 0.09 | 4.336 | 26.90 | −41.38 | −193.33 | −385.19 | no |

Modes that are imaginary or under 0.1 THz are left out of the sums, and take their entropy with them. So the fit uses the longest run of volumes round the static one in which a real lowest mode keeps a third of its frequency, the share that is left out changes by under 0.05%, the cell relaxed, and the results lie on smooth curves.

The static energy is fitted by a third-order Birch–Murnaghan curve, which gives the calculated pressures within 0.03 GPa, and the phonons' free energy by a parabola, which misses it at 300 K by at most 0.030 meV per atom. Their sum F is least at the equilibrium volume. There B = V·∂²F/∂V², α = (∂s/∂V)/B with s the entropy, and Cp = Cv + T·V·B·α².

| T (K) | Volume (Å³/atom) | B (GPa) | α volume (10⁻⁶/K) | The same to first order | Cp (J/(K mol of atoms)) |
| --- | --- | --- | --- | --- | --- |
| 0 | 24.1225 | 20.9 | 0.0 | 0.0 | 0.000 |
| 50 | 24.1489 | 20.5 | 48.3 | 44.6 | 9.542 |
| 75 | 24.1835 | 20.2 | 64.6 | 60.5 | 14.123 |
| 100 | 24.2257 | 19.8 | 75.2 | 70.2 | 17.249 |
| 125 | 24.2740 | 19.4 | 82.7 | 76.5 | 19.386 |
| 150 | 24.3259 | 19.1 | 88.2 | 80.7 | 20.873 |
| 200 | 24.4382 | 18.3 | 96.1 | 85.6 | 22.725 |
| 250 | 24.5598 | 17.5 | 102.0 | 88.3 | 23.803 |
| 300 | 24.6889 | 16.8 | 107.1 | 89.8 | 24.514 |
| 350 | 24.8242 | 16.0 | 112.0 | 90.8 | 25.037 |
| 400 | 24.9670 | 15.2 | 116.9 | 91.4 | 25.461 |
| 450 | 25.1165 | 14.5 | 122.0 | 91.9 | 25.828 |

By 500 K the least free energy has left the volumes in the fit, and no value is given.

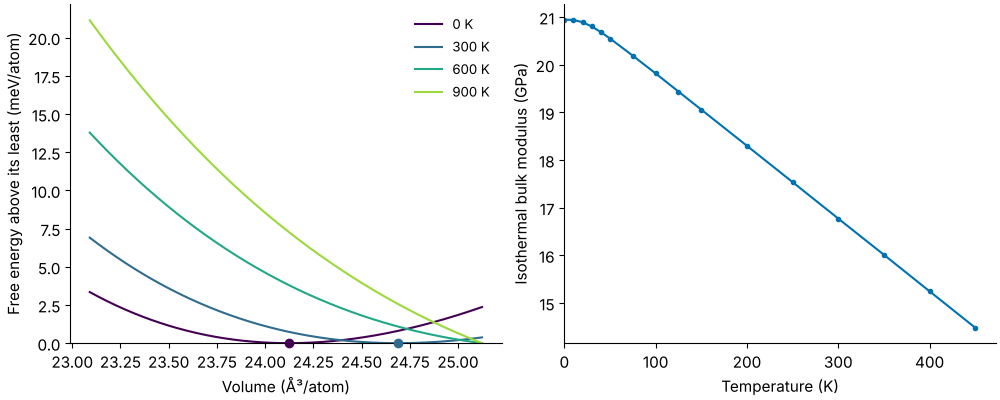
The fitted quasi-harmonic free energy of S7 against volume, each curve measured from its own lowest value, with a dot on each minimum that lies inside the range (left). The bulk modulus is the curvature at the minimum (right).

#### Error bars

The first-order calculation was repeated with a supercell of 800 atoms, a mesh of 14×8×4 and strains of ±1.0%. Its lowest mode is 0.22 THz. At 300 K the two runs give the following.

| Run | α along a (10⁻⁶/K) | along b | along c | α volume | γ = αBV/Cv | Static B (GPa) | Cp (J/(K mol of atoms)) | Entropy (J/(K mol of atoms)) |
| --- | --- | --- | --- | --- | --- | --- | --- | --- |
| Main | 12.67 | 11.71 | 65.49 | 89.82 | 1.18 | 21.57 | 24.37 | 37.80 |
| Repeated | 12.48 | 11.54 | 65.55 | 89.22 | 1.18 | 21.57 | 24.36 | 37.80 |

The fit over volume was repeated without an outer volume.

| Fit | B (GPa) | α volume (10⁻⁶/K) |
| --- | --- | --- |
| All volumes | 16.77 | 107.15 |
| Without the smallest | 16.97 | 105.02 |
| Without the largest | 17.04 | 108.30 |

| Value | Source | Arithmetic | Change |
| --- | --- | --- | --- |
| Volume expansion, first order (10⁻⁶/K) | supercell, mesh and strain | 89.22 − 89.82 | −0.60 |
| Volume expansion, first order (10⁻⁶/K) | the two theories | 107.15 − 89.82 | 17.33 |
| Volume expansion, quasi-harmonic over volume (10⁻⁶/K) | the two theories | 89.82 − 107.15 | −17.33 |
| Volume expansion, quasi-harmonic over volume (10⁻⁶/K) | the fit's range | 105.02 − 107.15 | −2.13 |
| Grüneisen parameter, αBV/Cv | supercell, mesh and strain | 1.18 − 1.18 | 0.00 |
| Grüneisen parameter, αBV/Cv | the two theories | 17.33 × 0.0132, which is BV/Cv in 10⁶ K | 0.23 |
| Cp (J/(K mol of atoms)) | supercell, mesh and strain | 24.36 − 24.37 | −0.01 |
| Cp (J/(K mol of atoms)) | the expansion's bar | 2 × 17.34/89.82 × 0.77, which is Cp − Cv | 0.30 |
| Vibrational entropy (J/(K mol of atoms)) | supercell, mesh and strain | 37.80 − 37.80 | 0.00 |
| Static bulk modulus (GPa) | supercell, mesh and strain | 21.57 − 21.57 | 0.00 |
| Bulk modulus, quasi-harmonic over volume (GPa) | the fit's range | 17.04 − 16.77 | 0.27 |

A value's bar is the root of the sum of the squares of its changes, and at least one in the last place that is printed.

### The polymorph's values

| At 300 K | Value | Error bar | The bar covers |
| --- | --- | --- | --- |
| Volume expansion, first order (10⁻⁶/K) | 89.8 | ±17.3 | supercell, mesh and strain; the two theories |
| Volume expansion, quasi-harmonic over volume (10⁻⁶/K) | 107.1 | ±17.5 | the two theories; the fit's range |
| Grüneisen parameter, αBV/Cv | 1.18 | ±0.23 | supercell, mesh and strain; the two theories |
| Cp (J/(K mol of atoms)) | 24.37 | ±0.30 | supercell, mesh and strain; the expansion's bar |
| Vibrational entropy (J/(K mol of atoms)) | 37.80 | ±0.01 | supercell, mesh and strain |
| Static bulk modulus (GPa) | 21.6 | ±0.1 | supercell, mesh and strain |
| Bulk modulus, quasi-harmonic over volume (GPa) | 16.8 | ±0.3 | the fit's range |
| Cp (J/(g K)) | 0.411 | ±0.005 | supercell, mesh and strain; the expansion's bar |
| Debye temperature of the hot limit, from the mean square frequency (K) | 323 | not calculated | nothing |

The linear expansion of S7 at 300 K, to first order and in 10⁻⁶/K, is:

| Run | Along a | Along b | Along c | Least principal value | Middle | Greatest |
| --- | --- | --- | --- | --- | --- | --- |
| Main | 12.7 | 11.7 | 65.5 | 11.7 | 12.4 | 65.7 |
| Repeated with other settings | 12.5 | 11.5 | 65.6 | 11.5 | 12.0 | 65.7 |

As a test, six supercells were drawn from the harmonic phonons' own distribution of displacements, with zero-point motion. This is the rms force that the harmonic constants miss in them, as a share of the whole, at the first of 100, 300 and 600 K where it passes 40%. The test's supercell is smaller than the phonons', and has harmonic constants of its own. A large share need not shift an element's mean frequency much.

| T (K) | All atoms of S7 | Li | Cr | As | Br |
| --- | --- | --- | --- | --- | --- |
| 300 | 41% | 62% | 28% | 30% | 41% |

No bar covers anharmonicity beyond the quasi-harmonic level or the functional's error. The potential has no spins, so magnetic order, its heat capacity and its coupling to the lattice are left out. In S7 41% of the rms force at 300 K isn't harmonic, so its values at that temperature and above are rough. No separate long-range electric term is added to the phonons, so the splitting of longitudinal from transverse optical modes is missing at Γ and rough near it. Values above room temperature assume that the phase survives.

The route over volume fits a parabola to the phonons' free energy and entropy. On the same volumes, other polynomials give:

| T (K) | Fit | Volume expansion (10⁻⁶/K) | Bulk modulus (GPa) |
| --- | --- | --- | --- |
| 300 | Parabola, as above | 107.1 | 16.8 |
| 300 | Cubic | 97.2 | 18.4 |
| 300 | Quartic | 97.3 | 18.4 |
| 400 | Parabola, as above | 116.9 | 15.2 |
| 400 | Cubic | 93.4 | 18.4 |
| 400 | Quartic | 93.7 | 18.4 |

So these quasi-harmonic values hang on the fit's order, which no bar covers. The higher orders also follow the noise more, so they don't replace the parabola's.

## Thermal conductivity of the lattice of polymorph S7

The phonons here are calculated in the learned interatomic potential that was used for the structure search.

Phonons carry heat in two ways. Each mode travels as a particle until it is scattered, which gives κ = Σ c·v·v·τ/V from its heat capacity c, group velocity v and lifetime τ. Where branches lie closer together than their widths, heat also passes between them like a wave. That second part, the coherence, comes from the terms of the Green–Kubo formula that join two different branches at one wave vector, each weighted by a Lorentzian of their difference in frequency with the sum of their widths. It is negligible in simple crystals, but its share grows with temperature, and it can dominate in large or soft cells. Both need the modes' widths, and so the cubic part of the energy.

### Polymorph S7

The structure (20 atoms in the primitive cell) is at rest in the potential, and its harmonic constants come from a supercell of 1700 atoms.

#### How anharmonic it is

Six supercells were drawn at each temperature from the harmonic phonons' own distribution of displacements, with zero-point motion and without modes under 0.3 THz. The measure is the rms of the force that the harmonic constants miss, over the rms of the whole force. The test's supercell is smaller than the phonons', and has harmonic constants of its own. Perturbation theory is taken here to be rough where that passes 0.4.

| T (K) | All atoms | Li | Cr | As | Br |
| --- | --- | --- | --- | --- | --- |
| 100 | 0.219 | 0.302 | 0.167 | 0.199 | 0.236 |
| 300 | 0.410 | 0.615 | 0.279 | 0.297 | 0.414 |
| 600 | 0.540 | 0.729 | 0.402 | 0.474 | 0.535 |

#### Third-order force constants

Each atom of the primitive cell was moved by ±0.03 Å along each axis, together with each atom within 6.15 Å of it, in a supercell of 120 atoms. That took 28,368 supercells. From the force F on a third atom, Φ = −[F(+,+) − F(+,−) − F(−,+) + F(−,−)]/(4h²), where h is the step. The constants were kept for the 17,660 ordered sets of three atoms, the first in the primitive cell, that all lie within that range of one another. They should not depend on the order of the three, and averaging over the orders changed them by 1.04%. They should also sum to zero over any one atom, since moving the whole crystal costs nothing. The cut-off breaks that rule slightly, and restoring it changed them by 1.33%.

#### Widths

A mode decays into two others, or merges with one, at a rate given by the golden rule, and its width is that rate over 2π. The sum runs over a mesh of 315 wave vectors, of which 88 are distinct, with tetrahedra for the conservation of energy. Natural isotopes add a width that doesn't depend on temperature. Widths here are full widths in THz, and a lifetime is τ = 1/(2π × width). These are the optical modes at Γ. The rule fails for a mode that is wider than its frequency, and overstates the isotopes' width in a flat branch. No separate long-range electric term is added to the phonons, so the splitting of longitudinal from transverse optical modes is missing at Γ and rough near it.

| Mode | THz | Width at 100 K | 300 K | 600 K | From isotopes | Lifetime at 300 K (ps) |
| --- | --- | --- | --- | --- | --- | --- |
| 4 | 0.50 | 0.0068 | 0.0233 | 0.0473 | 0.0000 | 6.83 |
| 5 | 0.57 | 0.0025 | 0.0083 | 0.0167 | 0.0000 | 19.3 |
| 6 | 0.95 | 0.0034 | 0.0115 | 0.0234 | 0.0000 | 13.8 |
| 7 | 0.96 | 0.0036 | 0.0122 | 0.0246 | 0.0000 | 13.0 |
| 8 | 1.21 | 0.0129 | 0.0449 | 0.0912 | 0.0000 | 3.54 |
| 9 | 1.35 | 0.0237 | 0.0807 | 0.1635 | 0.0002 | 1.97 |
| 10 | 1.40 | 0.0086 | 0.0295 | 0.0599 | 0.0001 | 5.38 |
| 11 | 1.48 | 0.0047 | 0.0179 | 0.0370 | 0.0000 | 8.86 |
| 12 | 1.55 | 0.0406 | 0.1442 | 0.2934 | 0.0002 | 1.10 |
| 13 | 1.68 | 0.0195 | 0.0675 | 0.1373 | 0.0004 | 2.34 |
| 14 | 1.86 | 0.0164 | 0.0583 | 0.1187 | 0.0003 | 2.72 |
| 15 | 2.03 | 0.0107 | 0.0373 | 0.0759 | 0.0005 | 4.22 |
| 16 | 2.12 | 0.0166 | 0.0570 | 0.1156 | 0.0011 | 2.74 |
| 17 | 2.14 | 0.0082 | 0.0278 | 0.0563 | 0.0002 | 5.70 |
| 18 | 2.27 | 0.0149 | 0.0562 | 0.1152 | 0.0002 | 2.82 |
| 19 | 2.45 | 0.0441 | 0.1827 | 0.3787 | 0.0002 | 0.870 |
| 20 | 2.47 | 0.0308 | 0.2109 | 0.4664 | 0.0005 | 0.753 |
| 21 | 2.49 | 0.0326 | 0.2338 | 0.5189 | 0.0006 | 0.679 |
| 22 | 2.50 | 0.0186 | 0.0667 | 0.1363 | 0.0004 | 2.37 |
| 23 | 2.65 | 0.0346 | 0.1276 | 0.2615 | 0.0002 | 1.25 |
| 24 | 3.01 | 0.0544 | 0.1788 | 0.3620 | 0.0016 | 0.882 |
| 25 | 3.41 | 0.0325 | 0.0965 | 0.1928 | 0.0006 | 1.64 |
| 26 | 3.53 | 0.0536 | 0.1786 | 0.3616 | 0.0032 | 0.875 |
| 27 | 3.53 | 0.0839 | 0.2838 | 0.5760 | 0.0058 | 0.550 |
| 28 | 3.67 | 0.0383 | 0.1233 | 0.2488 | 0.0010 | 1.28 |
| 29 | 3.72 | 0.0317 | 0.1095 | 0.2230 | 0.0017 | 1.43 |
| 30 | 3.77 | 0.0157 | 0.0561 | 0.1147 | 0.0008 | 2.80 |
| 31 | 3.77 | 0.0156 | 0.0560 | 0.1146 | 0.0006 | 2.81 |
| 32 | 4.07 | 0.0540 | 0.1680 | 0.3381 | 0.0013 | 0.940 |
| 33 | 4.13 | 0.0507 | 0.1693 | 0.3438 | 0.0019 | 0.929 |
| 34 | 4.14 | 0.0317 | 0.1070 | 0.2177 | 0.0019 | 1.46 |
| 35 | 4.35 | 0.0486 | 0.1584 | 0.3201 | 0.0013 | 0.996 |
| 36 | 4.38 | 0.2431 | 0.7894 | 1.5977 | 0.0347 | 0.193 |
| 37 | 4.95 | 0.1098 | 0.3580 | 0.7265 | 0.0039 | 0.440 |
| 38 | 5.01 | 0.0116 | 0.0364 | 0.0735 | 0.0029 | 4.05 |
| 39 | 5.09 | 0.1465 | 0.4940 | 1.0073 | 0.0013 | 0.321 |
| 40 | 5.48 | 0.0430 | 0.1391 | 0.2811 | 0.0014 | 1.13 |
| 41 | 5.54 | 0.0849 | 0.2580 | 0.5182 | 0.0033 | 0.609 |
| 42 | 5.57 | 0.0432 | 0.1247 | 0.2488 | 0.0010 | 1.27 |
| 43 | 5.85 | 0.0831 | 0.2403 | 0.4795 | 0.0027 | 0.655 |
| 44 | 5.95 | 0.0625 | 0.1780 | 0.3546 | 0.0002 | 0.893 |
| 45 | 6.04 | 0.2379 | 0.7010 | 1.4064 | 0.0019 | 0.226 |
| 46 | 6.60 | 0.2171 | 0.6024 | 1.1969 | 0.0003 | 0.264 |
| 47 | 7.42 | 0.0155 | 0.0418 | 0.0828 | 0.0068 | 3.28 |
| 48 | 7.42 | 0.0193 | 0.0510 | 0.1007 | 0.0073 | 2.73 |
| 49 | 7.71 | 0.2091 | 0.7146 | 1.4574 | 0.1490 | 0.184 |
| 50 | 7.74 | 0.5039 | 1.5351 | 3.0920 | 0.0641 | 0.0995 |
| 51 | 7.79 | 0.2918 | 0.9446 | 1.9140 | 0.1307 | 0.148 |
| 52 | 7.83 | 0.5012 | 1.5322 | 3.0842 | 0.0959 | 0.0978 |
| 53 | 7.88 | 0.2026 | 0.6921 | 1.4111 | 0.1908 | 0.180 |
| 54 | 7.90 | 0.2681 | 0.9420 | 1.9250 | 0.2482 | 0.134 |
| 55 | 7.92 | 0.2179 | 0.5384 | 1.0538 | 0.0178 | 0.286 |
| 56 | 8.25 | 0.1350 | 0.3298 | 0.6445 | 0.0003 | 0.482 |
| 57 | 8.53 | 0.0315 | 0.0782 | 0.1533 | 0.0084 | 1.84 |
| 58 | 8.55 | 0.0521 | 0.1299 | 0.2547 | 0.0100 | 1.14 |
| 59 | 11.39 | 0.9304 | 2.0697 | 3.9821 | 0.0318 | 0.0757 |
| 60 | 11.40 | 0.9873 | 2.1923 | 4.2168 | 0.0357 | 0.0714 |

Over the whole mesh at 300 K, with the branches numbered by frequency and the means weighted by heat capacity:

| Branch | Mean THz | Heat capacity (kJ/(m³ K)) | Mean speed (km/s) | Mean width (THz) | Particle conductivity (mW/(m K)) |
| --- | --- | --- | --- | --- | --- |
| 1 | 1.16 | 28.7 | 0.951 | 0.0448 | 120.0 |
| 2 | 1.26 | 28.7 | 0.910 | 0.0404 | 118.4 |
| 3 | 1.41 | 28.6 | 1.059 | 0.0432 | 93.2 |
| 4 | 1.47 | 28.7 | 1.031 | 0.0421 | 111.9 |
| 5 | 1.57 | 28.7 | 1.057 | 0.0451 | 113.7 |
| 6 | 1.65 | 28.7 | 0.849 | 0.0598 | 44.6 |
| 7 | 1.72 | 28.7 | 0.851 | 0.0587 | 48.4 |
| 8 | 1.81 | 28.6 | 0.925 | 0.0564 | 53.0 |
| 9 | 1.93 | 28.6 | 0.797 | 0.0887 | 21.1 |
| 10 | 2.02 | 28.6 | 0.788 | 0.0793 | 27.8 |
| 11 | 2.11 | 28.6 | 0.939 | 0.0680 | 54.4 |
| 12 | 2.20 | 28.5 | 0.981 | 0.0696 | 52.6 |
| 13 | 2.30 | 28.5 | 1.060 | 0.0735 | 61.1 |
| 14 | 2.41 | 28.5 | 0.865 | 0.0767 | 44.3 |
| 15 | 2.52 | 28.5 | 0.974 | 0.0677 | 35.7 |
| 16 | 2.61 | 28.4 | 0.836 | 0.0813 | 27.7 |
| 17 | 2.73 | 28.4 | 0.877 | 0.0966 | 24.4 |
| 18 | 2.80 | 28.4 | 0.719 | 0.1041 | 13.1 |
| 19 | 2.87 | 28.3 | 0.705 | 0.1163 | 11.8 |
| 20 | 2.96 | 28.3 | 0.638 | 0.1326 | 10.0 |
| 21 | 3.02 | 28.3 | 0.683 | 0.1761 | 9.7 |
| 22 | 3.09 | 28.3 | 0.560 | 0.1928 | 6.0 |
| 23 | 3.16 | 28.2 | 0.619 | 0.1399 | 7.1 |
| 24 | 3.28 | 28.2 | 0.579 | 0.1194 | 8.1 |
| 25 | 3.40 | 28.1 | 0.387 | 0.0995 | 3.9 |
| 26 | 3.48 | 28.1 | 0.502 | 0.1471 | 3.9 |
| 27 | 3.57 | 28.1 | 0.443 | 0.1751 | 3.2 |
| 28 | 3.66 | 28.0 | 0.425 | 0.1617 | 2.4 |
| 29 | 3.75 | 28.0 | 0.441 | 0.1715 | 2.6 |
| 30 | 3.83 | 28.0 | 0.441 | 0.1879 | 2.6 |
| 31 | 3.88 | 27.9 | 0.486 | 0.1850 | 3.4 |
| 32 | 3.99 | 27.9 | 0.490 | 0.2175 | 3.3 |
| 33 | 4.10 | 27.8 | 0.444 | 0.2318 | 2.9 |
| 34 | 4.21 | 27.8 | 0.341 | 0.1907 | 1.9 |
| 35 | 4.36 | 27.7 | 0.379 | 0.3696 | 1.0 |
| 36 | 4.40 | 27.7 | 0.315 | 0.3365 | 0.6 |
| 37 | 4.64 | 27.6 | 0.471 | 0.4472 | 2.3 |
| 38 | 4.84 | 27.4 | 0.418 | 0.1247 | 2.5 |
| 39 | 4.90 | 27.4 | 0.337 | 0.1440 | 1.6 |
| 40 | 4.98 | 27.4 | 0.555 | 0.1799 | 3.3 |
| 41 | 5.21 | 27.2 | 0.430 | 0.1808 | 1.7 |
| 42 | 5.29 | 27.2 | 0.423 | 0.5135 | 0.8 |
| 43 | 5.37 | 27.1 | 0.481 | 0.5819 | 1.2 |
| 44 | 5.55 | 27.0 | 0.737 | 0.3135 | 4.4 |
| 45 | 6.07 | 26.7 | 0.457 | 0.2693 | 1.6 |
| 46 | 6.21 | 26.6 | 0.465 | 0.3176 | 1.5 |
| 47 | 7.53 | 25.6 | 0.707 | 0.2617 | 8.6 |
| 48 | 7.54 | 25.6 | 0.738 | 0.2415 | 8.3 |
| 49 | 7.75 | 25.4 | 0.307 | 0.7489 | 0.4 |
| 50 | 7.83 | 25.4 | 0.356 | 0.8414 | 0.3 |
| 51 | 7.90 | 25.3 | 0.298 | 1.0454 | 0.6 |
| 52 | 7.95 | 25.3 | 0.384 | 0.9675 | 0.5 |
| 53 | 8.07 | 25.2 | 0.341 | 0.9356 | 0.3 |
| 54 | 8.18 | 25.1 | 0.383 | 0.6846 | 0.5 |
| 55 | 8.31 | 25.0 | 0.692 | 0.4924 | 3.5 |
| 56 | 8.34 | 24.9 | 0.578 | 0.4802 | 3.0 |
| 57 | 9.06 | 24.3 | 1.999 | 0.7688 | 7.8 |
| 58 | 9.41 | 24.0 | 2.656 | 1.1708 | 11.2 |
| 59 | 10.40 | 23.0 | 2.376 | 2.4660 | 3.8 |
| 60 | 10.83 | 22.6 | 2.289 | 2.5280 | 3.2 |

The heat capacity comes to 1.64 MJ/(m³ K), and the last column to 1.22 W/(m K). The mean mode moves at 0.73 km/s and has a width of 0.33 THz, against a mean spacing between branches of 11.49/60 = 0.19 THz. Weighted by the particle conductivity, the median speed is 1.70 km/s, the median lifetime 5.1 ps and the median mean free path 9.3 nm.

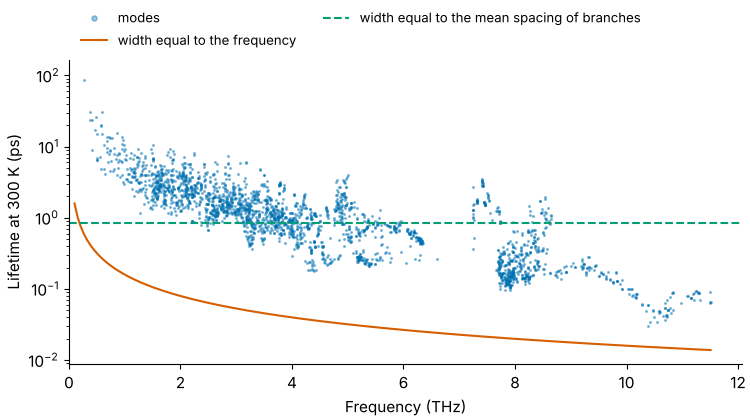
The lifetimes at 300 K of 2,500 modes of S7, picked at random from the mesh's distinct wave vectors. Modes below the dashed line overlap their neighbours, as do some above it where branches crowd. Below the solid line a mode would hardly oscillate, and none of those drawn lies there.

#### The conductivity

Conductivities are in W/(m K). x, y and z are the Cartesian axes in which the conventional cell's unit vectors are a = (−1.000, 0.000, 0.000), b = (0.000, 1.000, 0.000), c = (0.135, 0.000, −0.991).

| T (K) | xx | yy | zz | yz | xz | xy | Mean as particles | Mean between branches | Mean in total | Width ÷ frequency, capped at 100%, mean by heat capacity |
| --- | --- | --- | --- | --- | --- | --- | --- | --- | --- | --- |
| 50 | 6.177 | 23.629 | 1.619 | 0.000 | 0.102 | 0.000 | 10.427 | 0.048 | 10.475 | 0.5% |
| 100 | 2.385 | 9.715 | 0.638 | 0.000 | 0.041 | 0.000 | 4.124 | 0.122 | 4.246 | 1.4% |
| 150 | 1.564 | 6.179 | 0.432 | 0.000 | 0.026 | 0.000 | 2.562 | 0.163 | 2.725 | 2.5% |
| 200 | 1.213 | 4.608 | 0.347 | 0.000 | 0.019 | 0.000 | 1.870 | 0.186 | 2.056 | 3.5% |
| 300 | 0.887 | 3.134 | 0.273 | 0.000 | 0.013 | 0.000 | 1.223 | 0.209 | 1.431 | 5.6% |
| 400 | 0.730 | 2.420 | 0.241 | 0.000 | 0.010 | 0.000 | 0.911 | 0.219 | 1.130 | 7.5% |
| 500 | 0.637 | 1.994 | 0.224 | 0.000 | 0.009 | 0.000 | 0.727 | 0.225 | 0.952 | 9.5% |
| 600 | 0.575 | 1.710 | 0.214 | 0.000 | 0.008 | 0.000 | 0.605 | 0.228 | 0.833 | 11.5% |
| 750 | 0.514 | 1.424 | 0.204 | 0.000 | 0.007 | 0.000 | 0.484 | 0.231 | 0.714 | 14.4% |
| 900 | 0.473 | 1.232 | 0.199 | 0.000 | 0.006 | 0.000 | 0.403 | 0.232 | 0.635 | 17.2% |

At 300 K the principal values are 0.273, 0.887 and 3.13, and the terms between branches give 15% of the mean. From 300 to 600 K the mean goes as T to the power −0.78, where particles with a classical heat capacity would give −1. The value at 50 K hangs on few modes, and is the least sure.

With the heat capacity C, the mean conductivity gives the diffusivity κ/C, which sets how fast a change of temperature spreads, and the effusivity √(κC), which sets how much heat a surface takes up.

| T (K) | κ (W/(m K)) | C (MJ/(m³ K)) | Diffusivity (mm²/s) | Effusivity (W √s/(m² K)) |
| --- | --- | --- | --- | --- |
| 100 | 4.25 | 1.18 | 3.61 | 2240 |
| 300 | 1.43 | 1.64 | 0.874 | 1530 |
| 600 | 0.833 | 1.71 | 0.488 | 1190 |

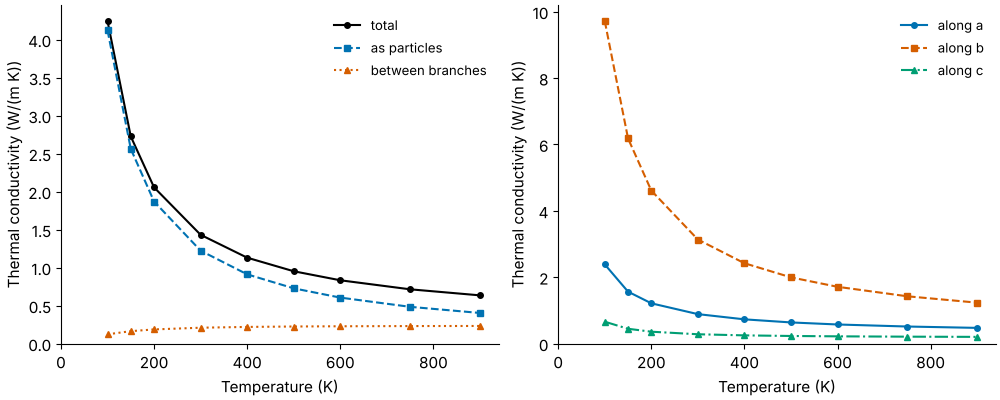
The lattice's thermal conductivity of S7, from the first run (on a mesh, with Lorentzian lines), as the mean over directions with its two parts (left), and in total along the conventional cell's axes (right).

#### Which phonons carry it

| Frequency (THz) | Particle conductivity at 300 K (mW/(m K)) |
| --- | --- |
| 0.00 to 0.58 | 84.4 |
| 0.58 to 1.15 | 349.4 |
| 1.15 to 1.73 | 220.4 |
| 1.73 to 2.30 | 255.9 |
| 2.30 to 2.88 | 167.9 |
| 2.88 to 3.45 | 45.1 |
| 3.45 to 4.03 | 20.0 |
| 4.03 to 4.60 | 6.9 |
| 4.60 to 5.18 | 10.1 |
| 5.18 to 5.75 | 6.9 |
| 5.75 to 6.33 | 3.7 |
| 6.33 to 6.91 | 0.0 |
| 6.91 to 7.48 | 5.0 |
| 7.48 to 8.06 | 14.1 |
| 8.06 to 8.63 | 7.7 |
| 8.63 to 9.21 | 7.5 |
| 9.21 to 9.78 | 8.9 |
| 9.78 to 10.36 | 5.6 |
| 10.36 to 10.93 | 2.0 |
| 10.93 to 11.51 | 1.2 |

| Mean free path up to (nm) | Share of the particle conductivity |
| --- | --- |
| 0.24 | 0.8% |
| 0.48 | 2.6% |
| 0.96 | 6.1% |
| 1.9 | 13.6% |
| 3.9 | 24.6% |
| 7.7 | 42.5% |
| 15 | 71.9% |
| 31 | 82.8% |
| 62 | 91.2% |
| 124 | 94.1% |

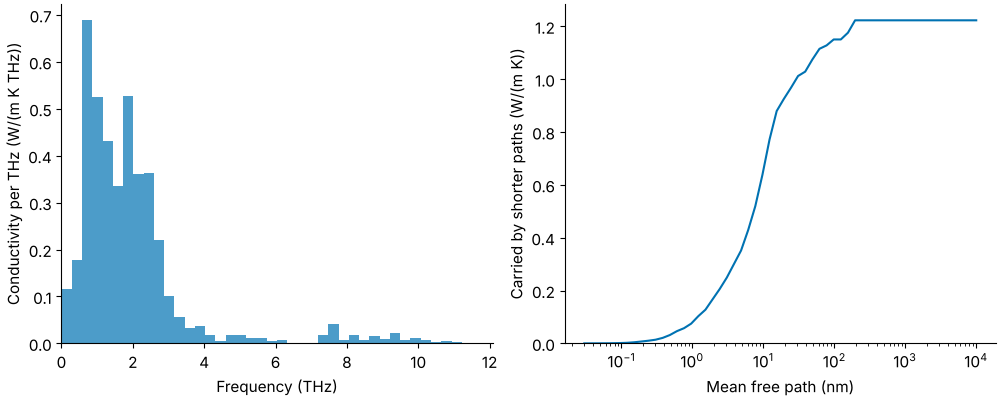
Which phonons of S7 carry the particle part of the conductivity at 300 K, by frequency (left) and accumulated over mean free path (right). Half of it comes from under 1.6 THz, and half from paths shorter than 9.3 nm.

Walls a distance L apart add a rate of about v/L to each mode. This is the mean conductivity with them, taking the terms between branches as unchanged, beside that of an isotopically pure crystal.

| T (K) | Large crystal | L = 10 nm | L = 30 nm | L = 100 nm | L = 1,000 nm | No isotopes |
| --- | --- | --- | --- | --- | --- | --- |
| 100 | 4.25 | 1.21 | 2.00 | 2.91 | 3.95 | 4.32 |
| 300 | 1.43 | 0.844 | 1.08 | 1.26 | 1.40 | 1.44 |
| 600 | 0.833 | 0.622 | 0.718 | 0.783 | 0.826 | 0.835 |

#### Convergence

At 300 K, as means over directions in W/(m K):

| Run | Wave vectors | Range of the constants (Å) | As particles | Between branches | Total |
| --- | --- | --- | --- | --- | --- |
| Main | 315 | 6.15 | 1.223 | 0.209 | 1.431 |
| Coarser mesh | 132 | 6.15 | 1.230 | 0.212 | 1.442 |
| Coarser mesh and shorter range | 132 | 4.98 | 1.265 | 0.212 | 1.477 |

The runs' differences give an error bar on the mean at 300 K. Where the finer mesh gives more, what a mesh misses is taken to go as its spacing.

| Source | Arithmetic | Change (W/(m K)) |
| --- | --- | --- |
| Mesh | 1.442 − 1.431 | 0.011 |
| Range of the constants | 1.477 − 1.442 | 0.035 |

The root of the sum of their squares is 0.037 W/(m K).

A finite mesh misses the longest sound waves, and relaxation times treat collisions that keep the crystal momentum as if they resisted the flow. Both tend to make the value too low, and leaving out four-phonon scattering and defects makes it too high.

### The polymorph's values

At 300 K the mean is 1.43 ± 0.04 W/(m K). That bar is the mean's alone, and covers the mesh and the range of the third-order constants, but those constants weren't tested against DFT for S7. It doesn't cover the harmonic supercell's size, four-phonon scattering, the shift of frequencies with temperature or defects, which may matter more.

At 300 K S7 conducts 0.887, 3.13 and 0.281 W/(m K) along its conventional axes a, b and c. Half of its particle part comes from mean free paths under 9.3 nm, and grains of 30 nm would bring the mean down to 1.08 W/(m K).

The potential has no spins, so magnetic order, its heat capacity and its coupling to the lattice are left out. In S7 41% of the rms force at 300 K isn't harmonic, so its values at that temperature and above are rough. No separate long-range electric term is added to the phonons, so the splitting of longitudinal from transverse optical modes is missing at Γ and rough near it. The values are for a perfect crystal, and assume that the phase survives at each temperature.

The mesh misses the longest sound waves, which its part of the bar doesn't cover. In other structures that left the conductivity too low as a rule, most of all when cold.

Further known sources of error: the mesh of k-points or wave vectors.

## Inelastic neutron scattering of polymorph S7

The phonons here are calculated in the learned interatomic potential that was used for the structure search.

A neutron that creates a phonon loses that phonon's energy, so the scattering at each momentum transfer Q maps the spectrum. For one mode of angular frequency ω and eigenvector e, the strength is |Σ b·exp(−Q·U·Q/2)·(Q·e)/√m|²·(n + 1)·ħ/(2ω). Σ runs over the primitive cell's N atoms, b is the natural element's coherent scattering length in pymatgen's table, U the atom's mean square displacement, m its mass and n the mode's occupation. The dynamical matrix is taken at Q with the atoms' positions in its phases, so e already holds the phase factor through which the atoms interfere. S(Q, E) is the sum of the strengths in an energy bin, averaged over the directions of Q, and divided by N and by the bin's width. Modes under 0.1 THz are left out.

### Polymorph S7

The phonons are the learned potential's, from a supercell of 1700 atoms. In each of 40 shells of Q, 0.25 1/Å thick, 100 vectors were drawn at random. The table gives S(Q, E) in thousandths of fm² per meV and atom, averaged over ranges of Q in 1/Å. Empty rows are skipped. Below the optical modes the scattering comes from few of the vectors, and is the least sure. Warming fills the low modes, but its thermal factor also weakens every one-phonon line, so the warm spectrum can lie under the cold one at high energies.

| Energy (meV) | 20 K, Q 0 to 2 | 20 K, Q 2 to 4 | 20 K, Q 4 to 6 | 20 K, Q 6 to 8 | 20 K, Q 8 to 10 | 300 K, Q 2 to 10 |
| --- | --- | --- | --- | --- | --- | --- |
| 0.0 to 1.2 | 3.9 | 9.0 | 9.6 | 36.3 | 22.2 | 109.7 |
| 1.2 to 2.5 | 2.1 | 23.2 | 38.5 | 125.9 | 126.9 | 339.3 |
| 2.5 to 3.7 | 2.1 | 36.1 | 75.1 | 140.5 | 161.4 | 363.8 |
| 3.7 to 4.9 | 2.5 | 43.4 | 95.0 | 188.3 | 235.2 | 385.5 |
| 4.9 to 6.2 | 4.3 | 48.7 | 105.3 | 201.8 | 302.5 | 351.9 |
| 6.2 to 7.4 | 9.6 | 74.2 | 175.5 | 309.9 | 504.5 | 464.7 |
| 7.4 to 8.6 | 6.4 | 55.6 | 141.2 | 248.0 | 415.6 | 335.0 |
| 8.6 to 9.9 | 5.0 | 42.8 | 108.3 | 180.3 | 279.9 | 231.8 |
| 9.9 to 11.1 | 5.6 | 40.5 | 104.0 | 201.3 | 293.9 | 225.9 |
| 11.1 to 12.4 | 4.8 | 42.4 | 108.2 | 181.5 | 274.6 | 200.6 |
| 12.4 to 13.6 | 5.1 | 36.7 | 105.8 | 181.8 | 290.4 | 180.7 |
| 13.6 to 14.8 | 4.2 | 30.1 | 82.0 | 140.8 | 210.7 | 128.7 |
| 14.8 to 16.1 | 5.1 | 29.4 | 78.8 | 150.5 | 211.6 | 125.4 |
| 16.1 to 17.3 | 3.9 | 24.2 | 60.6 | 114.5 | 165.1 | 91.0 |
| 17.3 to 18.5 | 3.3 | 19.7 | 47.7 | 83.5 | 125.4 | 62.8 |
| 18.5 to 19.8 | 1.6 | 8.8 | 23.5 | 40.9 | 62.2 | 28.2 |
| 19.8 to 21.0 | 3.5 | 17.9 | 51.0 | 93.8 | 130.0 | 62.6 |
| 21.0 to 22.2 | 1.9 | 12.2 | 30.9 | 53.4 | 73.3 | 29.8 |
| 22.2 to 23.5 | 0.9 | 5.7 | 13.8 | 22.3 | 29.7 | 13.1 |
| 23.5 to 24.7 | 0.7 | 3.4 | 8.6 | 16.3 | 25.7 | 10.4 |
| 24.7 to 25.9 | 0.9 | 4.1 | 10.0 | 19.6 | 31.1 | 12.4 |
| 25.9 to 27.2 | 0.5 | 1.7 | 4.4 | 9.2 | 11.7 | 5.2 |
| 27.2 to 28.4 | 0.0 | 0.0 | 0.0 | 0.0 | 0.0 | 0.0 |
| 29.7 to 30.9 | 0.7 | 2.1 | 6.5 | 13.4 | 15.4 | 6.6 |
| 30.9 to 32.1 | 1.2 | 5.4 | 13.2 | 22.1 | 36.2 | 13.1 |
| 32.1 to 33.4 | 2.0 | 13.3 | 30.9 | 49.7 | 67.6 | 25.9 |
| 33.4 to 34.6 | 1.3 | 7.6 | 20.0 | 32.0 | 43.8 | 16.6 |
| 34.6 to 35.8 | 0.5 | 3.0 | 8.6 | 14.9 | 16.6 | 7.0 |
| 35.8 to 37.1 | 0.1 | 0.9 | 2.5 | 4.1 | 3.8 | 1.6 |
| 37.1 to 38.3 | 0.1 | 0.9 | 2.0 | 3.5 | 4.0 | 1.4 |
| 38.3 to 39.5 | 0.2 | 1.4 | 4.1 | 6.0 | 6.7 | 2.5 |
| 39.5 to 40.8 | 0.2 | 1.6 | 3.2 | 3.9 | 5.9 | 2.0 |
| 40.8 to 42.0 | 0.2 | 1.3 | 2.4 | 4.7 | 5.2 | 1.8 |
| 42.0 to 43.2 | 0.2 | 1.4 | 2.7 | 3.8 | 4.0 | 1.6 |
| 43.2 to 44.5 | 0.2 | 1.2 | 2.6 | 2.8 | 4.5 | 1.5 |
| 44.5 to 45.7 | 0.2 | 0.9 | 2.4 | 3.0 | 4.2 | 1.3 |
| 45.7 to 47.0 | 0.2 | 0.8 | 1.9 | 3.6 | 2.2 | 1.2 |
| 47.0 to 48.2 | 0.1 | 0.3 | 1.0 | 1.2 | 1.1 | 0.5 |

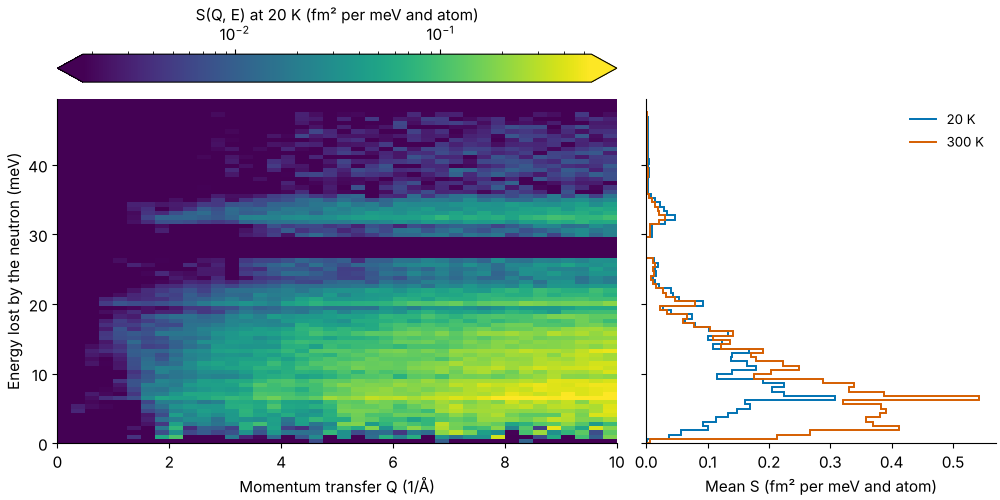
The coherent one-phonon scattering by a powder of S7 at 20 K (left, on a logarithmic scale), and its mean over Q from 2 to 10 1/Å at two temperatures (right). The speckle comes from sampling 100 vectors in each shell of Q.

These are the peaks of the mean spectrum at 20 K. A peak is a bin, 0.62 meV wide, that stands over three combined standard errors above the dip between it and any higher one. The search starts after the first bin that lies wholly above 0.1 THz, and at most the ten highest are listed.

| Energy (meV) | THz | S (fm² per meV and atom) | Standard error of S over ten batches of directions |
| --- | --- | --- | --- |
| 6.5 | 1.57 | 0.3073 | ±0.0063 |
| 10.8 | 2.61 | 0.1794 | ±0.0025 |
| 13.3 | 3.21 | 0.1672 | ±0.0042 |
| 14.5 | 3.51 | 0.1236 | ±0.0034 |
| 15.8 | 3.81 | 0.1336 | ±0.0032 |
| 18.2 | 4.41 | 0.0744 | ±0.0023 |
| 20.1 | 4.85 | 0.0924 | ±0.0031 |
| 25.6 | 6.20 | 0.0184 | ±0.0008 |
| 32.4 | 7.84 | 0.0476 | ±0.0017 |
| 39.2 | 9.49 | 0.0049 | ±0.0003 |

### Limits

As a test, six supercells were drawn from the harmonic phonons' own distribution of displacements, with zero-point motion. This is the rms force that the harmonic constants miss in them, as a share of the whole, at the first of 100, 300 and 600 K where it passes 40%. The test's supercell is smaller than the phonons', and has harmonic constants of its own. A large share need not shift an element's mean frequency much.

| T (K) | All atoms of S7 | Li | Cr | As | Br |
| --- | --- | --- | --- | --- | --- |
| 300 | 41% | 62% | 28% | 30% | 41% |

The bars cover the sampling alone. Incoherent scattering, absorption, scattering by several phonons and the modes' widths are left out, as is which Q and E an instrument can reach. In S7 41% of the rms force at 300 K isn't harmonic, so its values at that temperature and above are rough. No separate long-range electric term is added to the phonons, so the splitting of longitudinal from transverse optical modes is missing at Γ and rough near it. The potential has no spins, and magnetic scattering is left out.

## Powder patterns and thermal motion of polymorph S7

DFT here is VASP in r²SCAN+rVV10.

The phonons here are calculated in the learned interatomic potential that was used for the structure search.

A powder pattern is how a laboratory would recognise the phase. The lines' places follow from the cell by Bragg's law, λ = 2d sin θ, and their strengths from the structure factor F = Σ f·exp(−2π² g·U·g)·exp(2πi g·r), summed over the atoms. Here g is the reciprocal vector of length 1/d, r an atom's place, U its tensor of mean square displacements, and f its scattering strength. For X-rays f starts at the atomic number and falls with sin θ/λ, and for neutrons it's a fixed length, which doesn't grow with the atomic number. Both come from standard tables for neutral, natural atoms. The wavelength is set to λ = 1.5406 Å (copper Kα₁) throughout.

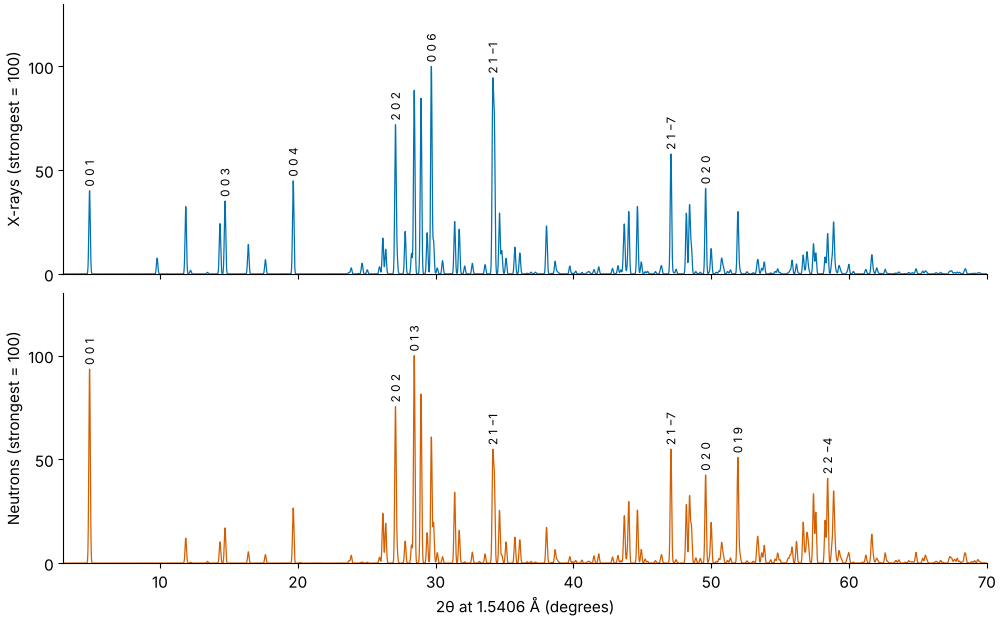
The calculated powder pattern of S7, for X-rays (top) and neutrons (bottom). Lines are given a full width of 0.12°, and some strong peaks are labelled, in the conventional cell of S7, by the reflection that adds the most at their top.

### Polymorph S7

DFT's static cell, in Pm, has a = 7.476, b = 3.657 and c = 17.847 Å, with α = 90.0°, β = 97.7° and γ = 90.0°. The thermal strain comes from the learned potential's phonons in twelve strained cells. To first order it is the elastic compliance times Σ E·γ/V, where E is a mode's energy with its zero-point part, γ its Grüneisen tensor and V the volume. At 300 K that gives 0.51%, 0.45% and 1.99% along a, b and c. The cell then has a = 7.515, b = 3.673 and c = 18.202 Å, with α = 90.0°, β = 97.7° and γ = 90.0°, which is 3.0% larger in volume. The fractional coordinates are left as DFT's.

#### Thermal motion

An atom of mass m has U = Σ E·e·e*/(m·ω²), averaged over the mesh's wave vectors and summed over the branches, where E is a mode's energy with its zero-point part and e the atom's part of its eigenvector. These come from the learned potential's harmonic phonons, on a mesh of 20×10×4. A finite mesh misses a little of the longest waves' motion. At 300 K the distinct sites have the following, in Å², with B = 8π²U for the mean.

| Element and Wyckoff letter | x | y | z | Least U | Middle | Greatest | Mean U | B |
| --- | --- | --- | --- | --- | --- | --- | --- | --- |
| Li a | 0.2682 | 0.0000 | 0.3080 | 0.0213 | 0.0224 | 0.0575 | 0.0337 | 2.66 |
| Li b | 0.0701 | 0.5000 | 0.4633 | 0.0212 | 0.0223 | 0.0755 | 0.0397 | 3.13 |
| Li a | 0.7495 | 0.0000 | 0.2934 | 0.0212 | 0.0223 | 0.0755 | 0.0396 | 3.13 |
| Li b | 0.5517 | 0.5000 | 0.4487 | 0.0213 | 0.0224 | 0.0575 | 0.0337 | 2.66 |
| Cr b | 0.9588 | 0.5000 | 0.1377 | 0.0108 | 0.0168 | 0.0206 | 0.0161 | 1.27 |
| Cr b | 0.1350 | 0.5000 | 0.8678 | 0.0111 | 0.0126 | 0.0270 | 0.0169 | 1.33 |
| Cr a | 0.8595 | 0.0000 | 0.6191 | 0.0109 | 0.0168 | 0.0206 | 0.0161 | 1.27 |
| Cr a | 0.6811 | 0.0000 | 0.8891 | 0.0111 | 0.0126 | 0.0270 | 0.0169 | 1.33 |
| As b | 0.4444 | 0.5000 | 0.8280 | 0.0133 | 0.0144 | 0.0205 | 0.0161 | 1.27 |
| As a | 0.3717 | 0.0000 | 0.9289 | 0.0133 | 0.0144 | 0.0205 | 0.0161 | 1.27 |
| Br b | 0.8862 | 0.5000 | 0.9649 | 0.0130 | 0.0154 | 0.0187 | 0.0157 | 1.24 |
| Br b | 0.5081 | 0.5000 | 0.2977 | 0.0119 | 0.0137 | 0.0269 | 0.0175 | 1.38 |
| Br b | 0.0090 | 0.5000 | 0.2990 | 0.0127 | 0.0145 | 0.0188 | 0.0154 | 1.21 |
| Br a | 0.7209 | 0.0000 | 0.1352 | 0.0133 | 0.0157 | 0.0255 | 0.0182 | 1.43 |
| Br a | 0.3112 | 0.0000 | 0.4589 | 0.0119 | 0.0137 | 0.0269 | 0.0175 | 1.38 |
| Br a | 0.1911 | 0.0000 | 0.1312 | 0.0134 | 0.0157 | 0.0343 | 0.0211 | 1.67 |
| Br a | 0.8104 | 0.0000 | 0.4576 | 0.0127 | 0.0145 | 0.0188 | 0.0154 | 1.21 |
| Br a | 0.9300 | 0.0000 | 0.7919 | 0.0130 | 0.0154 | 0.0187 | 0.0157 | 1.24 |
| Br b | 0.6271 | 0.5000 | 0.6253 | 0.0134 | 0.0157 | 0.0343 | 0.0211 | 1.67 |
| Br b | 0.0975 | 0.5000 | 0.6216 | 0.0133 | 0.0157 | 0.0255 | 0.0182 | 1.43 |

| T (K) | Mean U of Li | Mean U of Cr | Mean U of As | Mean U of Br |
| --- | --- | --- | --- | --- |
| 0 | 0.0119 | 0.0026 | 0.0023 | 0.0025 |
| 100 | 0.0165 | 0.0061 | 0.0058 | 0.0063 |
| 200 | 0.0260 | 0.0112 | 0.0109 | 0.0119 |
| 300 | 0.0367 | 0.0165 | 0.0161 | 0.0176 |
| 400 | 0.0478 | 0.0218 | 0.0213 | 0.0233 |
| 600 | 0.0705 | 0.0326 | 0.0319 | 0.0349 |
| 900 | 0.1050 | 0.0488 | 0.0477 | 0.0523 |

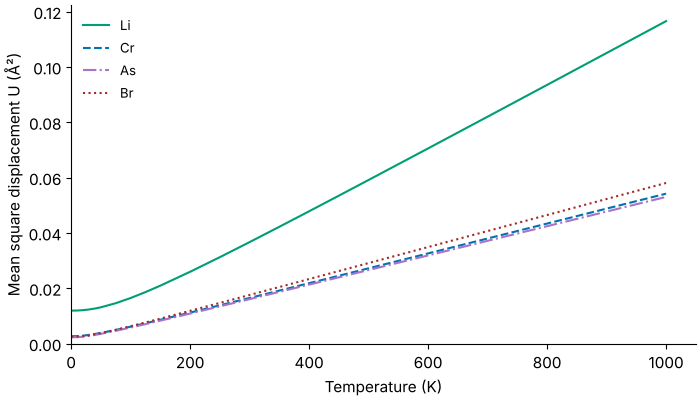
The harmonic mean square displacement along one direction in S7, averaged over directions and over each element's atoms. What remains at 0 K is zero-point motion.

#### The strongest X-ray line, worked through

For 0 0 6, d = 3.0060 Å, so 2θ = 29.70° and sin θ/λ = 0.1663 per Å. Each element's sum is over its atoms in the calculated cell of 20, and holds their phases and thermal factors.

| Element | f (electrons) | Sum, real part | Imaginary part |
| --- | --- | --- | --- |
| Li | 1.84 | 0.409 | −3.228 |
| Cr | 19.44 | 0.002 | −0.058 |
| As | 27.60 | 0.081 | −0.616 |
| Br | 29.31 | 1.176 | −9.294 |

Adding f times each sum gives |F| = 298.8 electrons. The line's strength is |F|² times the number of equivalent reflections, 2, times the Lorentz and polarisation factor (1 + cos²2θ)/(sin²θ·cos θ) = 27.6. Neutrons have the same form without the factor 1 + cos²2θ.

#### Lines

From 2θ = 3.1° to 70°, 154 distinct reflections reach 1% of the strongest for X-rays or for neutrons. These are the 150 strongest. Reflections that overlap are listed apart.

| h k l | d (Å) | 2θ (°) | Equivalents | X-ray F (electrons) | X-ray strength (strongest = 100) | Neutron F (fm) | Neutron strength (strongest = 100) |
| --- | --- | --- | --- | --- | --- | --- | --- |
| 0 0 1 | 18.0359 | 4.90 | 2 | 30.1 | 40.1 | 13.0 | 93.4 |
| 0 0 2 | 9.0180 | 9.80 | 2 | 26.4 | 7.6 | 0.2 | 0.0 |
| 1 0 0 | 7.4462 | 11.88 | 2 | 66.0 | 32.5 | 11.3 | 12.0 |
| 1 0 −1 | 7.2349 | 12.22 | 2 | 15.7 | 1.7 | 2.2 | 0.4 |
| 1 0 −2 | 6.1638 | 14.36 | 2 | 69.2 | 24.3 | 12.6 | 10.3 |
| 0 0 3 | 6.0120 | 14.72 | 2 | 85.4 | 35.2 | 16.6 | 17.0 |
| 1 0 2 | 5.3961 | 16.41 | 2 | 60.6 | 14.2 | 10.5 | 5.5 |
| 1 0 −3 | 5.0197 | 17.65 | 2 | 45.6 | 6.9 | 9.7 | 4.1 |
| 0 0 4 | 4.5090 | 19.67 | 2 | 130.0 | 45.0 | 27.5 | 26.5 |
| 2 0 −1 | 3.7475 | 23.72 | 2 | 20.6 | 0.8 | 7.0 | 1.2 |
| 2 0 0 | 3.7231 | 23.88 | 2 | 40.6 | 2.9 | 12.4 | 3.7 |
| 0 0 5 | 3.6072 | 24.66 | 2 | 53.4 | 4.7 | 4.5 | 0.4 |
| 2 0 1 | 3.5527 | 25.04 | 2 | 35.4 | 2.0 | 4.6 | 0.5 |
| 1 0 −5 | 3.4328 | 25.93 | 2 | 48.2 | 3.5 | 11.9 | 2.9 |
| 0 1 2 | 3.4018 | 26.18 | 4 | 76.8 | 17.3 | 24.4 | 24.0 |
| 2 0 −3 | 3.3753 | 26.38 | 2 | 91.0 | 11.9 | 31.1 | 19.2 |
| 1 1 0 | 3.2942 | 27.05 | 4 | 27.4 | 2.1 | 3.6 | 0.5 |
| 2 0 2 | 3.2887 | 27.09 | 2 | 226.7 | 70.0 | 62.8 | 74.6 |
| 1 1 −1 | 3.2752 | 27.21 | 4 | 55.0 | 8.2 | 12.6 | 6.0 |
| 1 1 1 | 3.2070 | 27.80 | 4 | 89.1 | 20.5 | 17.2 | 10.6 |
| 1 1 −2 | 3.1554 | 28.26 | 4 | 63.1 | 9.9 | 15.8 | 8.7 |
| 0 1 3 | 3.1344 | 28.45 | 4 | 190.0 | 88.6 | 53.9 | 100.0 |
| 1 0 5 | 3.0873 | 28.90 | 2 | 73.2 | 6.4 | 16.0 | 4.3 |
| 2 0 −4 | 3.0819 | 28.95 | 2 | 261.4 | 80.8 | 68.8 | 78.8 |
| 1 1 2 | 3.0364 | 29.39 | 4 | 93.2 | 19.9 | 21.3 | 14.7 |
| 0 0 6 | 3.0060 | 29.70 | 2 | 298.8 | 100.0 | 61.8 | 60.6 |
| 2 0 3 | 2.9902 | 29.86 | 2 | 118.3 | 15.5 | 34.9 | 19.2 |
| 1 1 −3 | 2.9643 | 30.12 | 4 | 36.4 | 2.9 | 12.7 | 5.0 |
| 1 0 −6 | 2.9276 | 30.51 | 2 | 77.8 | 6.4 | 14.3 | 3.1 |
| 0 1 4 | 2.8478 | 31.39 | 4 | 112.8 | 25.3 | 34.5 | 34.2 |
| 1 1 3 | 2.8190 | 31.72 | 4 | 105.4 | 21.6 | 23.7 | 15.8 |
| 2 0 −5 | 2.7849 | 32.11 | 2 | 63.4 | 3.8 | 6.9 | 0.7 |
| 1 1 −4 | 2.7388 | 32.67 | 4 | 52.9 | 5.1 | 14.1 | 5.3 |
| 1 0 6 | 2.6656 | 33.59 | 2 | 72.1 | 4.5 | 18.7 | 4.4 |
| 2 1 −1 | 2.6232 | 34.15 | 4 | 229.5 | 87.3 | 45.5 | 50.7 |
| 2 1 0 | 2.6148 | 34.27 | 4 | 206.6 | 70.2 | 40.4 | 39.7 |
| 1 1 4 | 2.5875 | 34.64 | 4 | 135.0 | 29.3 | 32.6 | 25.4 |
| 0 0 7 | 2.5766 | 34.79 | 2 | 96.5 | 7.4 | 14.2 | 2.4 |
| 0 1 5 | 2.5737 | 34.83 | 4 | 50.6 | 4.1 | 8.5 | 1.7 |
| 2 1 1 | 2.5537 | 35.11 | 4 | 69.4 | 7.5 | 21.0 | 10.2 |
| 2 0 −6 | 2.5099 | 35.75 | 2 | 99.9 | 7.5 | 25.7 | 7.4 |
| 1 1 −5 | 2.5080 | 35.77 | 4 | 62.7 | 5.9 | 15.7 | 5.5 |
| 2 1 −3 | 2.4853 | 36.11 | 4 | 82.3 | 9.9 | 22.5 | 11.2 |
| 1 1 5 | 2.3634 | 38.04 | 4 | 121.1 | 19.2 | 25.7 | 13.3 |
| 2 1 −4 | 2.3609 | 38.08 | 4 | 63.0 | 5.2 | 15.8 | 5.0 |
| 0 1 6 | 2.3263 | 38.67 | 4 | 69.4 | 6.1 | 18.2 | 6.4 |
| 2 1 3 | 2.3189 | 38.80 | 4 | 29.4 | 1.1 | 8.9 | 1.5 |
| 2 0 −7 | 2.2663 | 39.74 | 2 | 80.1 | 3.8 | 18.3 | 3.1 |
| 1 0 −8 | 2.2432 | 40.17 | 2 | 48.6 | 1.4 | 11.9 | 1.3 |
| 2 1 −5 | 2.2192 | 40.62 | 4 | 25.9 | 0.8 | 9.1 | 1.5 |
| 2 1 4 | 2.1745 | 41.49 | 4 | 44.2 | 2.1 | 14.2 | 3.5 |
| 1 1 6 | 2.1574 | 41.84 | 4 | 56.9 | 3.4 | 16.3 | 4.5 |
| 0 1 7 | 2.1094 | 42.84 | 4 | 51.8 | 2.7 | 13.5 | 3.0 |
| 1 1 −7 | 2.0908 | 43.24 | 4 | 63.5 | 4.0 | 15.2 | 3.7 |
| 1 0 8 | 2.0814 | 43.44 | 2 | 63.0 | 1.9 | 11.9 | 1.1 |
| 2 1 −6 | 2.0723 | 43.64 | 4 | 89.3 | 7.7 | 16.0 | 4.0 |
| 3 1 −1 | 2.0695 | 43.71 | 4 | 144.2 | 19.9 | 36.4 | 20.8 |
| 3 0 4 | 2.0603 | 43.91 | 2 | 69.6 | 2.3 | 20.7 | 3.3 |
| 3 1 −2 | 2.0554 | 44.02 | 4 | 163.7 | 25.3 | 40.5 | 25.5 |
| 2 0 −8 | 2.0550 | 44.03 | 2 | 87.0 | 3.6 | 20.1 | 3.1 |
| 2 1 5 | 2.0279 | 44.65 | 4 | 188.5 | 32.5 | 41.1 | 25.6 |
| 3 1 −3 | 2.0160 | 44.93 | 4 | 80.2 | 5.8 | 20.9 | 6.6 |
| 2 0 7 | 1.9966 | 45.39 | 2 | 53.4 | 1.3 | 10.9 | 0.9 |
| 1 1 7 | 1.9732 | 45.96 | 4 | 36.6 | 1.1 | 9.2 | 1.2 |
| 3 1 2 | 1.9583 | 46.33 | 4 | 47.8 | 1.9 | 8.8 | 1.1 |
| 3 1 −4 | 1.9553 | 46.40 | 4 | 61.4 | 3.2 | 16.1 | 3.7 |
| 2 1 −7 | 1.9287 | 47.08 | 4 | 262.0 | 55.7 | 62.0 | 53.1 |
| 3 0 5 | 1.9272 | 47.12 | 2 | 85.4 | 3.0 | 18.6 | 2.4 |
| 1 1 −8 | 1.9144 | 47.45 | 4 | 53.2 | 2.3 | 11.1 | 1.7 |
| 2 1 6 | 1.8865 | 48.20 | 4 | 195.2 | 29.3 | 46.1 | 28.2 |
| 3 1 −5 | 1.8791 | 48.40 | 4 | 101.9 | 7.9 | 25.8 | 8.8 |
| 4 0 −1 | 1.8777 | 48.44 | 2 | 263.8 | 26.5 | 61.3 | 24.7 |
| 4 0 −2 | 1.8738 | 48.55 | 2 | 117.4 | 5.2 | 24.8 | 4.0 |
| 2 0 −9 | 1.8730 | 48.57 | 2 | 146.5 | 8.1 | 44.2 | 12.8 |
| 4 0 0 | 1.8615 | 48.89 | 2 | 55.0 | 1.1 | 19.8 | 2.5 |
| 4 0 −3 | 1.8500 | 49.21 | 2 | 47.6 | 0.8 | 18.7 | 2.2 |
| 0 2 0 | 1.8366 | 49.60 | 2 | 338.4 | 41.3 | 82.0 | 42.5 |
| 0 2 1 | 1.8271 | 49.87 | 4 | 19.5 | 0.3 | 11.6 | 1.7 |
| 2 0 8 | 1.8228 | 50.00 | 2 | 185.6 | 12.2 | 55.9 | 19.5 |
| 0 0 10 | 1.8036 | 50.57 | 2 | 65.0 | 1.5 | 18.8 | 2.2 |
| 3 0 6 | 1.7987 | 50.71 | 2 | 66.5 | 1.5 | 18.4 | 2.1 |
| 3 1 4 | 1.7969 | 50.77 | 4 | 97.2 | 6.5 | 26.3 | 8.4 |
| 3 0 −8 | 1.7934 | 50.88 | 2 | 57.8 | 1.1 | 16.2 | 1.6 |
| 3 1 −6 | 1.7931 | 50.88 | 4 | 55.9 | 2.1 | 12.9 | 2.0 |
| 1 2 0 | 1.7831 | 51.19 | 4 | 42.4 | 1.2 | 10.5 | 1.3 |
| 4 0 2 | 1.7764 | 51.40 | 2 | 76.8 | 2.0 | 20.4 | 2.5 |
| 1 2 −2 | 1.7601 | 51.91 | 4 | 45.7 | 1.4 | 11.7 | 1.6 |
| 1 1 −9 | 1.7592 | 51.93 | 4 | 36.4 | 0.9 | 12.4 | 1.8 |
| 0 1 9 | 1.7592 | 51.94 | 4 | 206.1 | 27.5 | 63.5 | 47.1 |
| 0 2 3 | 1.7564 | 52.02 | 4 | 56.4 | 2.1 | 15.3 | 2.7 |
| 2 1 7 | 1.7542 | 52.10 | 4 | 39.4 | 1.0 | 16.6 | 3.2 |
| 2 0 −10 | 1.7164 | 53.33 | 2 | 107.4 | 3.5 | 38.2 | 8.2 |
| 4 0 3 | 1.7142 | 53.41 | 2 | 132.5 | 5.3 | 39.1 | 8.5 |
| 3 1 5 | 1.7065 | 53.66 | 4 | 66.4 | 2.7 | 21.1 | 4.9 |
| 3 1 −7 | 1.7026 | 53.80 | 4 | 39.8 | 0.9 | 10.4 | 1.2 |
| 0 2 4 | 1.7009 | 53.86 | 4 | 87.7 | 4.6 | 25.4 | 7.1 |
| 4 0 −6 | 1.6876 | 54.31 | 2 | 42.2 | 0.5 | 17.4 | 1.7 |
| 3 0 7 | 1.6782 | 54.65 | 2 | 65.6 | 1.2 | 19.1 | 2.0 |
| 3 0 −9 | 1.6732 | 54.82 | 2 | 68.6 | 1.3 | 17.5 | 1.6 |
| 2 0 9 | 1.6731 | 54.83 | 2 | 62.5 | 1.1 | 24.6 | 3.3 |
| 2 1 −9 | 1.6686 | 54.99 | 4 | 35.0 | 0.7 | 12.4 | 1.7 |
| 4 1 −3 | 1.6523 | 55.58 | 4 | 31.0 | 0.5 | 14.6 | 2.2 |
| 1 0 −11 | 1.6486 | 55.71 | 2 | 68.3 | 1.3 | 22.4 | 2.6 |
| 2 2 0 | 1.6471 | 55.77 | 4 | 30.0 | 0.5 | 11.5 | 1.4 |
| 4 0 4 | 1.6443 | 55.87 | 2 | 154.3 | 6.5 | 37.9 | 7.5 |
| 4 1 1 | 1.6356 | 56.19 | 4 | 88.3 | 4.2 | 31.6 | 10.3 |
| 1 1 −10 | 1.6233 | 56.66 | 4 | 61.3 | 2.0 | 15.0 | 2.3 |
| 4 1 −4 | 1.6227 | 56.68 | 4 | 116.7 | 7.2 | 41.5 | 17.5 |
| 1 2 −5 | 1.6194 | 56.81 | 4 | 34.7 | 0.6 | 11.0 | 1.2 |
| 0 1 10 | 1.6190 | 56.82 | 4 | 36.7 | 0.7 | 17.2 | 3.0 |
| 4 0 −7 | 1.6157 | 56.95 | 2 | 196.3 | 10.1 | 50.3 | 12.8 |
| 2 2 −3 | 1.6132 | 57.04 | 4 | 68.7 | 2.5 | 28.5 | 8.2 |
| 3 1 −8 | 1.6115 | 57.11 | 4 | 36.5 | 0.7 | 11.7 | 1.4 |
| 2 2 2 | 1.6035 | 57.42 | 4 | 167.7 | 14.5 | 57.8 | 33.3 |
| 4 1 2 | 1.5992 | 57.59 | 4 | 140.3 | 10.1 | 49.6 | 24.4 |
| 4 1 −5 | 1.5823 | 58.27 | 4 | 123.6 | 7.6 | 44.4 | 19.2 |
| 2 0 −11 | 1.5812 | 58.31 | 2 | 54.1 | 0.7 | 20.3 | 2.0 |
| 1 2 5 | 1.5784 | 58.42 | 4 | 53.6 | 1.4 | 14.9 | 2.2 |
| 2 2 −4 | 1.5777 | 58.45 | 4 | 191.4 | 18.2 | 63.4 | 39.0 |
| 4 0 5 | 1.5703 | 58.75 | 2 | 156.1 | 6.0 | 38.9 | 7.3 |
| 0 2 6 | 1.5672 | 58.88 | 4 | 219.8 | 23.6 | 57.6 | 31.8 |
| 2 2 3 | 1.5650 | 58.97 | 4 | 86.9 | 3.7 | 32.2 | 9.9 |
| 3 0 −10 | 1.5626 | 59.07 | 2 | 60.3 | 0.9 | 20.0 | 1.9 |
| 1 0 11 | 1.5578 | 59.27 | 2 | 122.9 | 3.6 | 34.2 | 5.6 |
| 1 2 −6 | 1.5558 | 59.36 | 4 | 55.2 | 1.5 | 13.4 | 1.7 |
| 4 1 3 | 1.5534 | 59.46 | 4 | 30.1 | 0.4 | 13.9 | 1.8 |
| 2 0 10 | 1.5436 | 59.87 | 2 | 54.7 | 0.7 | 19.7 | 1.8 |
| 4 0 −8 | 1.5409 | 59.99 | 2 | 139.9 | 4.6 | 32.5 | 4.9 |
| 1 0 −12 | 1.5133 | 61.20 | 2 | 69.5 | 1.1 | 18.0 | 1.5 |
| 1 2 6 | 1.5124 | 61.24 | 4 | 53.6 | 1.3 | 17.3 | 2.7 |
| 1 1 −11 | 1.5040 | 61.62 | 4 | 74.1 | 2.4 | 21.1 | 4.0 |
| 0 0 12 | 1.5030 | 61.66 | 2 | 182.9 | 7.4 | 49.1 | 10.8 |
| 5 0 −1 | 1.5009 | 61.76 | 2 | 81.1 | 1.4 | 24.3 | 2.6 |
| 0 2 7 | 1.4955 | 62.00 | 4 | 70.6 | 2.2 | 13.6 | 1.6 |
| 2 2 −6 | 1.4821 | 62.63 | 4 | 72.7 | 2.2 | 23.8 | 4.9 |
| 3 0 −11 | 1.4616 | 63.61 | 2 | 58.6 | 0.7 | 16.8 | 1.2 |
| 5 0 −5 | 1.4470 | 64.33 | 2 | 59.3 | 0.7 | 16.6 | 1.2 |
| 1 0 12 | 1.4362 | 64.87 | 2 | 111.3 | 2.4 | 34.7 | 5.0 |
| 2 2 −7 | 1.4269 | 65.35 | 4 | 59.4 | 1.4 | 17.0 | 2.4 |
| 2 1 10 | 1.4231 | 65.54 | 4 | 59.7 | 1.4 | 20.2 | 3.3 |
| 5 0 3 | 1.4021 | 66.65 | 2 | 64.4 | 0.8 | 18.1 | 1.3 |
| 5 1 −2 | 1.3904 | 67.28 | 4 | 43.2 | 0.7 | 12.3 | 1.2 |
| 5 1 −1 | 1.3893 | 67.34 | 4 | 48.4 | 0.9 | 16.5 | 2.1 |
| 0 0 13 | 1.3874 | 67.45 | 2 | 89.0 | 1.4 | 23.6 | 2.2 |
| 5 1 −3 | 1.3833 | 67.68 | 4 | 39.4 | 0.6 | 14.3 | 1.6 |
| 5 1 0 | 1.3801 | 67.85 | 4 | 50.5 | 0.9 | 17.4 | 2.4 |
| 3 2 4 | 1.3710 | 68.37 | 4 | 53.8 | 1.0 | 19.1 | 2.8 |
| 3 0 −12 | 1.3700 | 68.43 | 2 | 59.1 | 0.6 | 17.6 | 1.2 |
| 2 2 −8 | 1.3694 | 68.46 | 4 | 67.1 | 1.6 | 18.5 | 2.6 |
| 3 1 −11 | 1.3580 | 69.11 | 4 | 34.6 | 0.4 | 12.5 | 1.2 |

### Limits

As a test, six supercells were drawn from the harmonic phonons' own distribution of displacements, with zero-point motion. This is the rms force that the harmonic constants miss in them, as a share of the whole, at the first of 100, 300 and 600 K where it passes 40%. The test's supercell is smaller than the phonons', and has harmonic constants of its own. A large share need not shift an element's mean frequency much.

| T (K) | All atoms of S7 | Li | Cr | As | Br |
| --- | --- | --- | --- | --- | --- |
| 300 | 41% | 62% | 28% | 30% | 41% |

Texture, absorption, anomalous scattering and diffuse scattering are left out. The neutron pattern is the nuclei's alone, with no magnetic lines. In S7 41% of the rms force at 300 K isn't harmonic, so its values at that temperature and above are rough. No separate long-range electric term is added to the phonons, so the splitting of longitudinal from transverse optical modes is missing at Γ and rough near it.

## Local structure and the atoms' vibrations of polymorph S7

The phonons here are calculated in the learned interatomic potential that was used for the structure search.

Total scattering and X-ray absorption fine structure see distances between atoms, blurred by vibration. Neighbours tend to move together, so the blur is less than their separate motions would give. For two atoms joined by the unit vector d, the mean square relative displacement is σ² = d·U₁·d + d·U₂·d − 2⟨(d·u₁)(d·u₂)⟩, where U is an atom's own mean square displacement and the last term is summed over all the phonons with their phases.

### Polymorph S7

The phonons are the learned potential's, from a supercell of 1700 atoms and a mesh of 20×10×4 wave vectors. Distances are those of its static structure, with no thermal expansion.

#### Near contacts

Each row is a set of contacts that symmetry makes equal, in the first shell of its two elements. Two elements are listed if their shortest distance is within 1.25 times the larger of their nearest-neighbour distances. A shell ends at the widest gap in their distances that begins within 1.35 times the shortest. σ² is in Å². The last column is the share of the two atoms' separate motion at 300 K that their moving together removes.

| Pair | Length (Å) | In the primitive cell | σ² at 20 K | σ² at 100 K | σ² at 200 K | σ² at 300 K | σ² at 450 K | σ² at 600 K | Correlation |
| --- | --- | --- | --- | --- | --- | --- | --- | --- | --- |
| Li–Br | 2.561 | 4 | 0.0095 | 0.0103 | 0.0135 | 0.0179 | 0.0252 | 0.0328 | 48% |
| Li–Br | 2.575 | 4 | 0.0097 | 0.0106 | 0.0141 | 0.0187 | 0.0264 | 0.0344 | 46% |
| Li–Br | 2.648 | 4 | 0.0103 | 0.0119 | 0.0166 | 0.0225 | 0.0321 | 0.0420 | 37% |
| Li–Br | 2.650 | 4 | 0.0104 | 0.0120 | 0.0168 | 0.0229 | 0.0326 | 0.0427 | 37% |
| Li–Br | 2.654 | 2 | 0.0148 | 0.0177 | 0.0271 | 0.0381 | 0.0554 | 0.0731 | 55% |
| Li–Br | 2.792 | 2 | 0.0199 | 0.0280 | 0.0472 | 0.0683 | 0.1006 | 0.1334 | 31% |
| Li–Br | 2.917 | 2 | 0.0223 | 0.0353 | 0.0619 | 0.0903 | 0.1336 | 0.1774 | 4% |
| Li–Br | 3.097 | 2 | 0.0206 | 0.0369 | 0.0653 | 0.0954 | 0.1413 | 0.1876 | −4% |
| Cr–As | 2.513 | 2 | 0.0023 | 0.0026 | 0.0037 | 0.0050 | 0.0072 | 0.0094 | 81% |
| Cr–As | 2.683 | 4 | 0.0032 | 0.0042 | 0.0068 | 0.0097 | 0.0141 | 0.0187 | 66% |
| Cr–Br | 2.532 | 4 | 0.0024 | 0.0027 | 0.0038 | 0.0052 | 0.0074 | 0.0098 | 82% |
| Cr–Br | 2.545 | 4 | 0.0024 | 0.0028 | 0.0040 | 0.0055 | 0.0079 | 0.0104 | 81% |
| Cr–Br | 2.611 | 4 | 0.0030 | 0.0036 | 0.0056 | 0.0079 | 0.0115 | 0.0152 | 74% |
| Cr–Br | 2.692 | 2 | 0.0036 | 0.0051 | 0.0085 | 0.0123 | 0.0180 | 0.0239 | 67% |
| Cr–Br | 2.833 | 2 | 0.0045 | 0.0068 | 0.0118 | 0.0171 | 0.0254 | 0.0337 | 56% |
| Cr–Br | 3.055 | 2 | 0.0050 | 0.0084 | 0.0150 | 0.0220 | 0.0327 | 0.0434 | 39% |
| As–As | 2.634 | 2 | 0.0027 | 0.0035 | 0.0056 | 0.0080 | 0.0117 | 0.0154 | 76% |

Where a shell is narrow, a measurement sees its thermal σ² and the static variance of its lengths added together. By kind, and split at any gap of over 0.2 Å, these are:

| Pair | Contacts in the primitive cell | Mean length (Å) | Static variance (Å²) | Thermal σ² at 20 K (Å²) | At 300 K | Range of lengths (Å) | Range of σ² at 300 K |
| --- | --- | --- | --- | --- | --- | --- | --- |
| Li–Br | 24 | 2.694 | 0.0246 | 0.0131 | 0.0380 | 2.561 to 3.097 | 0.0179 to 0.0954 |
| Cr–As | 6 | 2.626 | 0.0064 | 0.0029 | 0.0081 | 2.513 to 2.683 | 0.0050 to 0.0097 |
| Cr–Br from 2.53 Å | 16 | 2.613 | 0.0096 | 0.0030 | 0.0083 | 2.532 to 2.833 | 0.0052 to 0.0171 |
| Cr–Br from 3.06 Å | 2 | 3.055 | 0.0000 | 0.0050 | 0.0220 | 3.055 to 3.055 | 0.0220 to 0.0220 |
| As–As | 2 | 2.634 | 0.0000 | 0.0027 | 0.0080 | 2.634 to 2.634 | 0.0080 to 0.0080 |

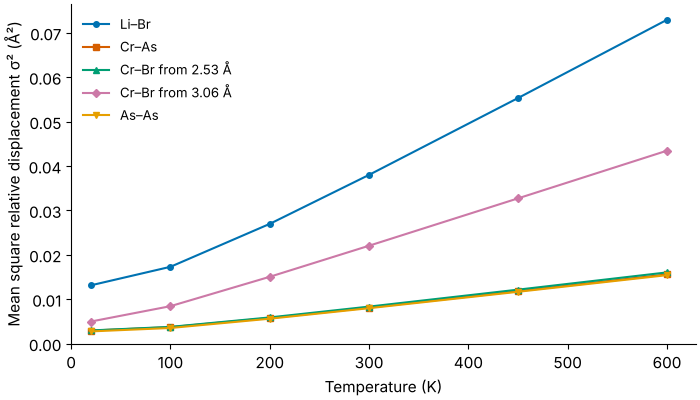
The mean σ² of each kind of near contact in S7. A stiff bond has a small value that rises slowly.

#### Pair distribution

Every pair within 13.5 Å adds a Gaussian of variance σ² at its distance. With ρᵢⱼ(r) the pairs of two elements per Å and per atom, each counted from both of its atoms, ρ the atoms per Å³ and w an element's weight, G(r) = Σ wᵢ·wⱼ·ρᵢⱼ(r)/(⟨w⟩²·r) − 4πr·ρ. Here ρ = 1/23.928. For X-rays w is taken as the atomic number, and for neutrons it is the natural element's scattering length in pymatgen's table. That length is negative for Li, whose pairs with the other elements give negative peaks. At 300 K, in 1/Å²:

| r (Å) | X-rays | neutrons |
| --- | --- | --- |
| 1.20 | −0.63 | −0.63 |
| 1.30 | −0.68 | −0.68 |
| 1.40 | −0.74 | −0.74 |
| 1.50 | −0.79 | −0.79 |
| 1.60 | −0.84 | −0.84 |
| 1.70 | −0.89 | −0.89 |
| 1.80 | −0.95 | −0.95 |
| 1.90 | −1.00 | −1.00 |
| 2.00 | −1.05 | −1.05 |
| 2.10 | −1.10 | −1.11 |
| 2.20 | −1.14 | −1.20 |
| 2.30 | −1.14 | −1.37 |
| 2.40 | −0.51 | −1.15 |
| 2.50 | 2.11 | 1.02 |
| 2.60 | 2.76 | 1.50 |
| 2.70 | 1.11 | 0.01 |
| 2.80 | −0.30 | −1.05 |
| 2.90 | −0.96 | −1.39 |
| 3.00 | −1.20 | −1.45 |
| 3.10 | −1.36 | −1.53 |
| 3.20 | −1.52 | −1.63 |
| 3.30 | −1.57 | −1.61 |
| 3.40 | −1.13 | −0.96 |
| 3.50 | 0.34 | 1.00 |
| 3.60 | 2.26 | 3.50 |
| 3.70 | 3.34 | 4.93 |
| 3.80 | 3.46 | 5.12 |
| 3.90 | 2.88 | 4.35 |
| 4.00 | 1.71 | 2.82 |
| 4.10 | 0.54 | 1.28 |
| 4.20 | −0.22 | 0.19 |
| 4.30 | −0.62 | −0.55 |
| 4.40 | −0.74 | −1.07 |
| 4.50 | −0.80 | −1.46 |
| 4.60 | −0.96 | −1.81 |
| 4.70 | −1.21 | −2.07 |
| 4.80 | −1.45 | −2.18 |
| 4.90 | −1.46 | −1.89 |
| 5.00 | −0.95 | −0.93 |
| 5.10 | −0.42 | 0.01 |
| 5.20 | −0.37 | 0.24 |
| 5.30 | −0.54 | 0.06 |
| 5.40 | −0.86 | −0.43 |
| 5.50 | −0.98 | −0.87 |
| 5.60 | −0.59 | −0.93 |
| 5.70 | 0.08 | −0.80 |
| 5.80 | 0.30 | −1.03 |
| 5.90 | −0.10 | −1.57 |
| 6.00 | −0.47 | −1.74 |
| 6.10 | −0.31 | −1.13 |
| 6.20 | 0.48 | 0.22 |
| 6.30 | 1.65 | 1.98 |
| 6.40 | 2.66 | 3.50 |
| 6.50 | 2.85 | 3.96 |
| 6.60 | 2.10 | 3.20 |
| 6.70 | 0.98 | 1.90 |
| 6.80 | −0.03 | 0.68 |
| 6.90 | −0.82 | −0.28 |
| 7.00 | −1.35 | −0.91 |
| 7.10 | −1.47 | −1.05 |
| 7.20 | −1.19 | −0.68 |
| 7.30 | −0.79 | −0.19 |
| 7.40 | −0.58 | 0.02 |
| 7.50 | −0.47 | −0.04 |
| 7.60 | −0.25 | −0.12 |
| 7.70 | 0.06 | −0.18 |
| 7.80 | 0.22 | −0.36 |
| 7.90 | 0.19 | −0.57 |
| 8.00 | 0.37 | −0.26 |

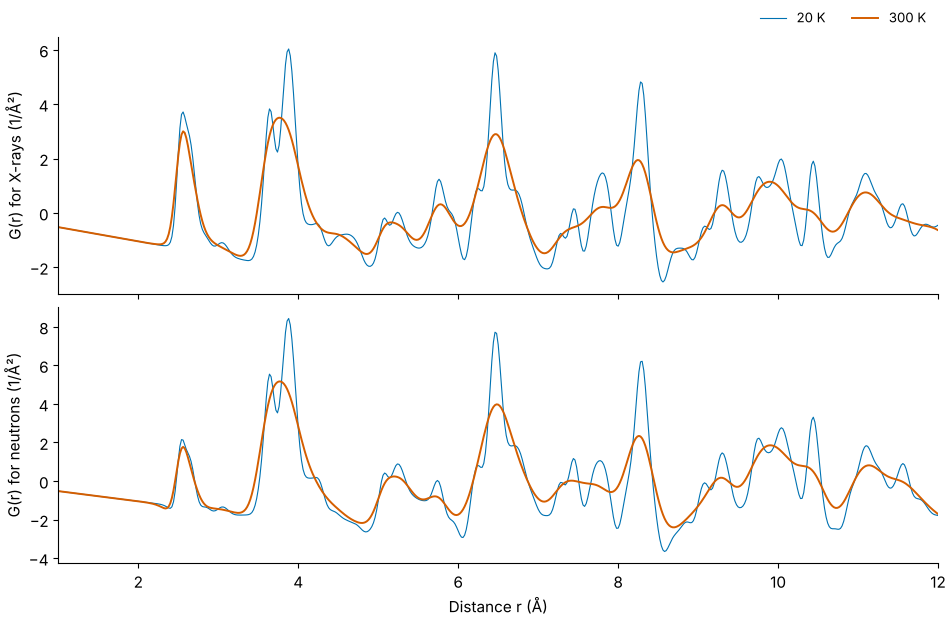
The reduced pair distribution function of S7 at 20 and 300 K, weighted for X-rays and for neutrons. The peaks' widths come from harmonic vibration alone, with no instrument's blur.

#### Kinetic energies and isotopes

An atom's kinetic energy K is half of its share of every mode's energy, and its mean force constant is its mass times its mean square angular frequency. K exceeds the classical 3kT/2 by an amount that, when hot, goes as the force constant over the mass, so among one element's sites the stiffest draws the heavy isotopes most. Modes too soft to count elsewhere are given their classical energy here. For a nominal isotope one unit heavier than the element's mean mass m, whether or not it has one, ln β = (K/kT − 3/2)/(m + 1), to first order in the mass. For the first site below at 300 K that is (43.689/25.852 − 1.5)/(6.94 + 1) = 23.92×10⁻³. Between two phases at equilibrium the difference of their 1000 ln β is the vibrational part of the fractionation, per thousand. In the heaviest elements the nucleus's size matters more.

| Element | Atoms | Nearest neighbour (Å) | K at 20 K (meV) | K at 300 K | K at 600 K | Force constant (N/m) | 1000 ln β at 300 K | At 600 K |
| --- | --- | --- | --- | --- | --- | --- | --- | --- |
| Li | 2 | 2.575 | 23.285 | 43.689 | 80.071 | 28 | 23.92 | 6.13 |
| Li | 2 | 2.561 | 22.220 | 43.446 | 79.948 | 27 | 22.74 | 5.83 |
| Cr | 2 | 2.532 | 17.169 | 41.794 | 79.092 | 127 | 2.20 | 0.56 |
| Cr | 2 | 2.513 | 15.807 | 41.257 | 78.813 | 104 | 1.81 | 0.46 |
| As | 2 | 2.513 | 12.651 | 40.404 | 78.377 | 98 | 0.83 | 0.21 |
| Br | 2 | 2.611 | 10.650 | 39.884 | 78.113 | 71 | 0.53 | 0.13 |
| Br | 2 | 2.561 | 9.328 | 39.672 | 78.007 | 57 | 0.43 | 0.11 |
| Br | 2 | 2.648 | 9.496 | 39.627 | 77.983 | 54 | 0.41 | 0.10 |
| Br | 2 | 2.545 | 10.660 | 39.979 | 78.162 | 77 | 0.57 | 0.14 |
| Br | 2 | 2.532 | 10.404 | 39.971 | 78.159 | 77 | 0.57 | 0.14 |

### Limits

As a test, six supercells were drawn from the harmonic phonons' own distribution of displacements, with zero-point motion. This is the rms force that the harmonic constants miss in them, as a share of the whole, at the first of 100, 300 and 600 K where it passes 40%. The test's supercell is smaller than the phonons', and has harmonic constants of its own. A large share need not shift an element's mean frequency much.

| T (K) | All atoms of S7 | Li | Cr | As | Br |
| --- | --- | --- | --- | --- | --- |
| 300 | 41% | 62% | 28% | 30% | 41% |

The motion is harmonic, so the peaks are symmetric. These values have no error bar of their own. The potential has no spins, so magnetic order, its heat capacity and its coupling to the lattice are left out. In S7 41% of the rms force at 300 K isn't harmonic, so its values at that temperature and above are rough. No separate long-range electric term is added to the phonons, so the splitting of longitudinal from transverse optical modes is missing at Γ and rough near it.

## Optical properties of Li2Cr2AsBr5 in polymorph S7

It is one ordered structure, in space group Pm.

#### Set-up

The cell has 20 atoms, and these vectors in Å, which fix the axes x, y and z and all fractional coordinates: a₁ = (0.0000, -3.6569, 0.0000); a₂ = (-7.4765, 0.0000, -0.0047); a₃ = (2.4000, 0.0000, -17.6853). The ground state is that of r²SCAN+rVV10 in VASP, at 600 eV on a 6×3×2 mesh, with 168 valence electrons. A Hubbard U − J of 2.1 eV on the d shell of Cr is added, as calculated in VASP for this composition, chosen within the range tried to match HSE06's moment, and the structure is kept as it was relaxed, without a U and with the relaxation's own spins. The spins are in the lowest collinear order that was found for a cell of 20 atoms, with all parallel.

```
       N       E                     dE             d eps       ncg     rms          rms(c)
DAV:   1     0.366817759332E+04    0.36682E+04   -0.67082E+04 10654   0.382E+03
DAV:   2     0.721031545881E+03   -0.29471E+04   -0.27411E+04 10526   0.163E+03
DAV:   3    -0.128537875401E+03   -0.84957E+03   -0.80042E+03 12648   0.622E+02
DAV:   4    -0.286940563979E+03   -0.15840E+03   -0.15159E+03 13136   0.310E+02
DAV:   5    -0.305890552246E+03   -0.18950E+02   -0.18015E+02 13648   0.109E+02
DAV:   6    -0.308372244665E+03   -0.24817E+01   -0.22958E+01 13112   0.309E+01    0.449E+01
DAV:   7    -0.253377153957E+03    0.54995E+02   -0.97975E+01 12192   0.119E+02    0.223E+01
DAV:   8    -0.258337212547E+03   -0.49601E+01   -0.17089E+01 12912   0.299E+01    0.161E+01
DAV:   9    -0.259670390678E+03   -0.13332E+01   -0.42245E+00 12360   0.239E+01    0.796E+00
DAV:  10    -0.259708876570E+03   -0.38486E-01   -0.14903E+00 12392   0.112E+01    0.459E+00
DAV:  11    -0.259739763395E+03   -0.30887E-01   -0.46634E-01 13184   0.671E+00    0.181E+00
DAV:  12    -0.259758442614E+03   -0.18679E-01   -0.14196E-01 13224   0.318E+00    0.743E-01
DAV:  13    -0.259750459810E+03    0.79828E-02   -0.53391E-02 12776   0.180E+00    0.393E-01
DAV:  14    -0.259735466011E+03    0.14994E-01   -0.11956E-02 13040   0.125E+00    0.223E-01
DAV:  15    -0.259724027387E+03    0.11439E-01   -0.12420E-02 12840   0.149E+00    0.193E-01
DAV:  16    -0.259720633413E+03    0.33940E-02   -0.14588E-02 12936   0.121E+00    0.115E-01
DAV:  17    -0.259719753058E+03    0.88036E-03   -0.69448E-03 12872   0.610E-01    0.737E-02
DAV:  18    -0.259719997645E+03   -0.24459E-03   -0.35349E-03 12048   0.282E-01    0.510E-02
DAV:  19    -0.259719967311E+03    0.30334E-04   -0.24012E-04 11336   0.181E-01    0.330E-02
DAV:  20    -0.259719983560E+03   -0.16249E-04   -0.80038E-05  9928   0.876E-02    0.188E-02
DAV:  21    -0.259719986858E+03   -0.32978E-05   -0.45512E-05  9024   0.595E-02
   1 F= -.25971999E+03 E0= -.25971999E+03  d E =-.161999E-14  mag=    15.9989
```

Its density was then held while many empty bands were found on other meshes. ε₂ is the sum of the squared dipoles of all the vertical transitions at each energy, broadened by Gaussians of 0.1 eV, since tetrahedra need too much memory in so large a cell. This treats electrons and holes as independent, so it has no excitons, no local fields and no transitions that need a phonon. These are the optical run's main settings.

```
ENCUT = 600
NBANDS = 238
ISMEAR = 0
SIGMA = 0.1
ISPIN = 2
LDAU = True
LDAUL = -1 2 -1 -1
LDAUU = 0.0 2.1 0.0 0.0
METAGGA = R2SCAN
LUSE_VDW = True
BPARAM = 11.95
CPARAM = 0.0093
ICHARG = 11
LOPTICS = True
OMEGAMAX = 120
NEDOS = 12001
CSHIFT = 1e-06
```

#### Convergence

Both meshes are moved off Γ by half a step, along each axis that has more than one point. A point that lies right on a light band's edge gives that edge too much weight. Here the edge isn't at Γ, so the mesh whose least direct gap is nearer the true one may overshoot, and the other fall short.

On the 8×4×1 mesh VASP's real part begins with the static tensor:

```
  frequency dependent      REAL DIELECTRIC FUNCTION (independent particle, no local field effects) density-density
     E(ev)        X           Y           Z
    0.000000    5.925821    5.667589    4.523291
```

On the 10×5×2 mesh VASP's real part begins with the static tensor:

```
  frequency dependent      REAL DIELECTRIC FUNCTION (independent particle, no local field effects) density-density
     E(ev)        X           Y           Z
    0.000000    5.923295    5.674080    4.496533
```

| Mesh | Distinct points | Bands | Complete to (eV) | Least direct gap (eV) | ε₁(0) along x | Along y | Along z | Mean |
| --- | --- | --- | --- | --- | --- | --- | --- | --- |
| 8×4×1 | 8 | 240 | 23.93 | 0.819 | 5.924 | 5.665 | 4.523 | 5.370 |
| 10×5×2 | 25 | 240 | 23.82 | 0.870 | 5.918 | 5.671 | 4.495 | 5.361 |

A run is complete up to its top band's lowest level, measured from the valence top. VASP rounds the number of bands up to suit its processors, so two meshes can have unlike numbers. The finer mesh is the one used from here on. As a check, the static limit was also summed directly from the dipoles at the mesh's points, as ε = 1 + (8π e²/V) Σ w r²/ΔE, where r² is the squared dipole as a mean over x, y and z, with e² = 14.400 eV Å, V = 483.57 Å³ and w each point's weight with its spins. That gives 5.362, against 5.365 from VASP. Up to 21 eV, where both runs are complete, this sum is 5.314 on the coarser mesh and 5.307 on the finer. The table shows how this sum and the oscillator strengths build up with the transitions' energy.

| Up to (eV) | ε₁(0) so far | Electrons' worth of strength |
| --- | --- | --- |
| 1 | 1.128 | 0.04 |
| 2 | 1.687 | 0.53 |
| 3 | 2.081 | 1.31 |
| 4 | 2.476 | 2.93 |
| 5 | 2.796 | 5.24 |
| 6 | 3.089 | 8.36 |
| 7 | 3.444 | 13.67 |
| 8 | 3.782 | 20.35 |
| 10 | 4.460 | 39.52 |
| 12 | 4.902 | 57.93 |
| 14 | 5.116 | 70.31 |
| 16 | 5.204 | 77.20 |
| 18 | 5.258 | 82.58 |
| 20 | 5.294 | 87.16 |
| 22 | 5.318 | 90.85 |
| 24 | 5.332 | 93.49 |
| 26 | 5.341 | 95.30 |
| 28 | 5.344 | 96.11 |
| 30 | 5.344 | 96.26 |
| all | 5.362 | 110.51 |

A complete set of bands would give about the cell's 168 electrons, so 57 are missing, all in transitions above 23.82 eV. One electron's strength at the energy ΔE adds (4π e² ħ²/mV)/ΔE² = 2.85 eV²/ΔE² to the static permittivity. So the permittivity here is too low, by at most 57 × 2.85/23.82² = 0.29, and by less as far as those transitions lie higher.

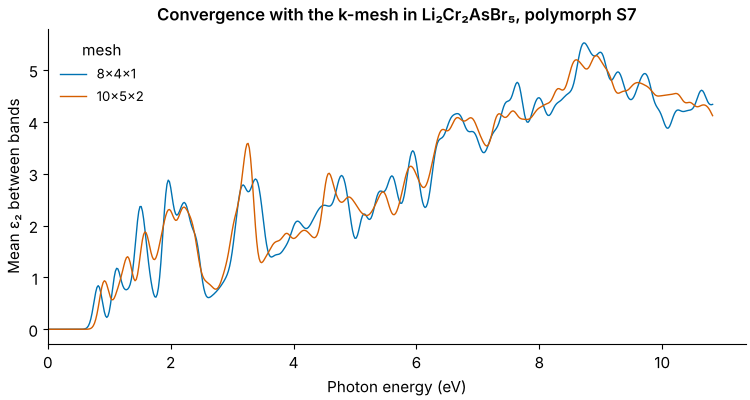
The mean ε₂ of transitions between bands on each k-mesh, as calculated, with no shift and no further smoothing.

#### The gap

The band edges were sought on the finer mesh and in a further run at the held density, at Γ and at the points where the band edges lay without a U. These are VASP's levels in eV round the gap, where the edges and the least direct gap lie.

```
 spin component 1
 k-point     2 :       0.1667    0.3333    0.0000
  band No.  band energies     occupation
     91       1.5171      1.00000
     92       1.8763      1.00000
     93       2.7061      0.00000
     94       3.5989      0.00000
 spin component 1
 k-point     3 :       0.1667    0.0000    0.0000
  band No.  band energies     occupation
     91       1.5798      1.00000
     92       1.8584      1.00000
     93       2.6883      0.00000
     94       3.8370      0.00000
```

So r²SCAN+rVV10+U has the valence top at (0.167, 0.333, 0), spin 1 and the conduction bottom at (0.167, 0, 0), spin 1, and its gap is 2.6883 − 1.8763 = 0.812 eV. The least direct gap is 0.830 eV, at (0.167, 0.333, 0), spin 1.

A semilocal functional tends to make gaps too narrow, so the levels were calculated again in the hybrid HSE06, with no U. A gap needs fewer k-points than a spectrum does. It was run at 500 eV on a 4×2×1 mesh, with the points where the band edges lay without a U added at no weight where the mesh lacks them. r²SCAN+U was run first with the same settings and no rVV10, to give the starting orbitals and a gap to compare with.

```
 spin component 1
 k-point     1 :       0.0000    0.0000    0.0000
  band No.  band energies     occupation
     91       1.6221      1.00000
     92       1.8006      1.00000
     93       3.3688      0.00000
     94       3.9038      0.00000
 k-point     2 :       0.2500    0.0000    0.0000
  band No.  band energies     occupation
     91       1.5717      1.00000
     92       1.8225      1.00000
     93       2.7842      0.00000
     94       3.7602      0.00000
 k-point     3 :       0.5000    0.0000    0.0000
  band No.  band energies     occupation
     91       1.5751      1.00000
     92       1.5778      1.00000
     93       3.4615      0.00000
     94       3.4616      0.00000
 k-point     4 :       0.0000    0.5000    0.0000
  band No.  band energies     occupation
     91       1.5212      1.00000
     92       1.8409      1.00000
     93       3.2110      0.00000
     94       3.2872      0.00000
 k-point     5 :       0.2500    0.5000    0.0000
  band No.  band energies     occupation
     91       1.5697      1.00000
     92       1.8463      1.00000
     93       2.7724      0.00000
     94       3.6644      0.00000
 k-point     6 :       0.5000    0.5000    0.0000
  band No.  band energies     occupation
     91       1.6323      1.00000
     92       1.6355      1.00000
     93       3.5041      0.00000
     94       3.5041      0.00000
 k-point     7 :       0.1667    0.3333    0.0000
  band No.  band energies     occupation
     91       1.5245      1.00000
     92       1.8821      1.00000
     93       2.7216      0.00000
     94       3.6259      0.00000
 k-point     8 :       0.1667    0.0000    0.0000
  band No.  band energies     occupation
     91       1.5911      1.00000
     92       1.8653      1.00000
     93       2.7057      0.00000
     94       3.8597      0.00000
 spin component 2
 k-point     1 :       0.0000    0.0000    0.0000
  band No.  band energies     occupation
     75       0.4137      1.00000
     76       1.1679      1.00000
     77       2.8489      0.00000
     78       4.0110      0.00000
 k-point     2 :       0.2500    0.0000    0.0000
  band No.  band energies     occupation
     75       0.2197      1.00000
     76       0.9578      1.00000
     77       2.7835      0.00000
     78       4.6216      0.00000
 k-point     3 :       0.5000    0.0000    0.0000
  band No.  band energies     occupation
     75       0.2044      1.00000
     76       0.2054      1.00000
     77       3.5617      0.00000
     78       3.5631      0.00000
 k-point     4 :       0.0000    0.5000    0.0000
  band No.  band energies     occupation
     75       0.4345      1.00000
     76       1.2526      1.00000
     77       3.0300      0.00000
     78       3.8862      0.00000
 k-point     5 :       0.2500    0.5000    0.0000
  band No.  band energies     occupation
     75       0.1161      1.00000
     76       1.0163      1.00000
     77       2.8648      0.00000
     78       4.6205      0.00000
 k-point     6 :       0.5000    0.5000    0.0000
  band No.  band energies     occupation
     75       0.0728      1.00000
     76       0.0736      1.00000
     77       3.4288      0.00000
     78       3.4301      0.00000
 k-point     7 :       0.1667    0.3333    0.0000
  band No.  band energies     occupation
     75       0.2015      1.00000
     76       1.1514      1.00000
     77       3.2099      0.00000
     78       4.1722      0.00000
 k-point     8 :       0.1667    0.0000    0.0000
  band No.  band energies     occupation
     75       0.1967      1.00000
     76       1.1036      1.00000
     77       3.1981      0.00000
     78       4.0803      0.00000
```

Its gap is 2.7057 − 1.8821 = 0.824 eV, and its least direct gap among these few points 0.840 eV. The hybrid then took these settings and cycles.

```
ENCUT = 500
NBANDS = 104
ISPIN = 2
GGA = PE
LHFCALC = True
HFSCREEN = 0.20787
PRECFOCK = Fast
```

```
       N       E                     dE             d eps       ncg     rms          rms(c)
DAV:   1    -0.128535880727E+03   -0.12854E+03   -0.46748E+00  4920   0.157E+01    0.267E+00
DAV:   2    -0.128573149749E+03   -0.37269E-01   -0.24856E-01  5664   0.554E+00    0.204E+00
DAV:   3    -0.128564720344E+03    0.84294E-02   -0.21458E-02  5408   0.152E+00    0.149E+00
DAV:   4    -0.128558893020E+03    0.58273E-02   -0.51441E-03  4432   0.647E-01    0.107E+00
DAV:   5    -0.128556110044E+03    0.27830E-02   -0.24026E-03  3524   0.494E-01    0.766E-01
DAV:   6    -0.128554859890E+03    0.12502E-02   -0.27360E-03  3144   0.461E-01    0.551E-01
DAV:   7    -0.128554298229E+03    0.56166E-03   -0.12260E-03  2640   0.385E-01    0.397E-01
DAV:   8    -0.128554020266E+03    0.27796E-03   -0.81251E-04  2432   0.386E-01    0.291E-01
DAV:   9    -0.128553905923E+03    0.11434E-03   -0.75403E-04  2384   0.345E-01
   1 F= -.12855391E+03 E0= -.12855391E+03  d E =-.122499E-62  mag=    16.0000
```

These are its levels at every point that was run.

```
 spin component 1
 k-point     1 :       0.0000    0.0000    0.0000
  band No.  band energies     occupation
     91       1.2813      1.00000
     92       1.3904      1.00000
     93       3.6820      0.00000
     94       4.1198      0.00000
 k-point     2 :       0.2500    0.0000    0.0000
  band No.  band energies     occupation
     91       1.1948      1.00000
     92       1.2988      1.00000
     93       3.0204      0.00000
     94       3.9689      0.00000
 k-point     3 :       0.5000    0.0000    0.0000
  band No.  band energies     occupation
     91       1.0470      1.00000
     92       1.0484      1.00000
     93       3.7672      0.00000
     94       3.7673      0.00000
 k-point     4 :       0.0000    0.5000    0.0000
  band No.  band energies     occupation
     91       1.2694      1.00000
     92       1.2829      1.00000
     93       3.4248      0.00000
     94       3.5147      0.00000
 k-point     5 :       0.2500    0.5000    0.0000
  band No.  band energies     occupation
     91       1.0844      1.00000
     92       1.3621      1.00000
     93       3.0084      0.00000
     94       3.8944      0.00000
 k-point     6 :       0.5000    0.5000    0.0000
  band No.  band energies     occupation
     91       1.1231      1.00000
     92       1.1248      1.00000
     93       3.8494      0.00000
     94       3.8496      0.00000
 k-point     7 :       0.1667    0.3333    0.0000
  band No.  band energies     occupation
     91       1.0787      1.00000
     92       1.3970      1.00000
     93       2.9437      0.00000
     94       3.8229      0.00000
 k-point     8 :       0.1667    0.0000    0.0000
  band No.  band energies     occupation
     91       1.2541      1.00000
     92       1.3421      1.00000
     93       2.9295      0.00000
     94       4.0744      0.00000
 spin component 2
 k-point     1 :       0.0000    0.0000    0.0000
  band No.  band energies     occupation
     75      -0.0507      1.00000
     76       0.8191      1.00000
     77       2.9529      0.00000
     78       4.2666      0.00000
 k-point     2 :       0.2500    0.0000    0.0000
  band No.  band energies     occupation
     75      -0.2371      1.00000
     76       0.5819      1.00000
     77       2.9553      0.00000
     78       4.8500      0.00000
 k-point     3 :       0.5000    0.0000    0.0000
  band No.  band energies     occupation
     75      -0.2475      1.00000
     76      -0.2459      1.00000
     77       3.7695      0.00000
     78       3.7704      0.00000
 k-point     4 :       0.0000    0.5000    0.0000
  band No.  band energies     occupation
     75      -0.0310      1.00000
     76       0.9128      1.00000
     77       3.1512      0.00000
     78       4.1275      0.00000
 k-point     5 :       0.2500    0.5000    0.0000
  band No.  band energies     occupation
     75      -0.3713      1.00000
     76       0.6437      1.00000
     77       3.0428      0.00000
     78       4.8484      0.00000
 k-point     6 :       0.5000    0.5000    0.0000
  band No.  band energies     occupation
     75      -0.3795      1.00000
     76      -0.3788      1.00000
     77       3.6107      0.00000
     78       3.6115      0.00000
 k-point     7 :       0.1667    0.3333    0.0000
  band No.  band energies     occupation
     75      -0.2724      1.00000
     76       0.7987      1.00000
     77       3.3991      0.00000
     78       4.3550      0.00000
 k-point     8 :       0.1667    0.0000    0.0000
  band No.  band energies     occupation
     75      -0.2662      1.00000
     76       0.7460      1.00000
     77       3.3900      0.00000
     78       4.2535      0.00000
```

The valence top lies at (0.167, 0.333, 0) in spin 1 and the conduction bottom at (0.167, 0, 0) in spin 1, so the gap is 2.9295 − 1.3970 = 1.532 eV. Among these points the least direct gap is 1.547 eV, at (0.167, 0.333, 0). At the same settings the hybrid thus changes the gap by +0.709 eV. Those settings, with no rVV10, a lower cutoff and fewer points, take the gap from r²SCAN+rVV10+U's 0.812 to 0.824 eV, which no error bar here covers. Against the gap of the spectrum's own bands, HSE06's lies 1.5325 − 0.8120 = 0.7205 eV higher. Moving all their empty levels up by that puts their least direct gap at 0.830 + 0.721 = 1.55 eV.

These are the gaps within each spin, from the levels of those two runs.

| Spin | r²SCAN+U (eV) | HSE06 (eV) | Change |
| --- | --- | --- | --- |
| 1 | 0.824 | 1.532 | +0.708 |
| 2 | 1.531 | 2.040 | +0.509 |

So one shift doesn't suit every transition. The table of error bars also has the values with all of them moved by 0.509 eV, which shows what that could do to the permittivity and index, and doesn't apply to the edge.

For an error bar both were run again on a 3×2×1 mesh. First r²SCAN+U, then HSE06:

```
 spin component 1
 k-point     5 :       0.1667    0.3333    0.0000
  band No.  band energies     occupation
     91       1.5321      1.00000
     92       1.8915      1.00000
     93       2.7216      0.00000
     94       3.6503      0.00000
 spin component 1
 k-point     6 :       0.1667    0.0000    0.0000
  band No.  band energies     occupation
     91       1.5997      1.00000
     92       1.8774      1.00000
     93       2.7050      0.00000
     94       3.8863      0.00000
```

```
 spin component 1
 k-point     5 :       0.1667    0.3333    0.0000
  band No.  band energies     occupation
     91       1.0866      1.00000
     92       1.4113      1.00000
     93       2.9377      0.00000
     94       3.8471      0.00000
 spin component 1
 k-point     6 :       0.1667    0.0000    0.0000
  band No.  band energies     occupation
     91       1.2592      1.00000
     92       1.3629      1.00000
     93       2.9217      0.00000
     94       4.1005      0.00000
```

Here the gaps are 2.7050 − 1.8915 = 0.814 eV and 2.9217 − 1.4113 = 1.510 eV, so the hybrid's change is +0.697 eV. HSE06's gaps on the two meshes differ by |1.5325 − 1.5104| = 0.0221 eV.

Heavy atoms' orbitals make up part of the band edges, so r²SCAN+U was also run with spinors and spin–orbit coupling, self-consistently on a 3×2×1 mesh with the points where the band edges lay without a U added, and with the spins along z. Without the coupling it gave edges that are already printed above. These are the edges with it, where each level holds one electron.

```
 k-point     7 :       0.1667    0.3333    0.0000
  band No.  band energies     occupation
    165       1.4226      1.00000
    166       1.4977      1.00000
    167       1.5369      1.00000
    168       1.8967      1.00000
    169       2.7221      0.00000
    170       3.2265      0.00000
    171       3.6513      0.00000
    172       3.8164      0.00000
 k-point     8 :       0.1667    0.0000    0.0000
  band No.  band energies     occupation
    165       1.4035      1.00000
    166       1.4199      1.00000
    167       1.6053      1.00000
    168       1.8835      1.00000
    169       2.7054      0.00000
    170       3.2147      0.00000
    171       3.8865      0.00000
    172       3.9498      0.00000
```

The gap goes from 2.7050 − 1.8915 = 0.814 eV to 2.7054 − 1.8967 = 0.809 eV, a change of -0.005 eV. Added to HSE06's gap, that gives 1.53 eV. The spectrum below leaves the coupling out.

#### Which transitions are allowed

A transition's oscillator strength along an axis is f = ΔE |r|² / (ħ²/2m), with r the dipole between its two states, read from VASP's file WAVEDER. It is added up over degenerate levels, for one spin. ħ²/2m is 3.810 eV Å². Here and below, physical constants are CODATA's. V1 is the highest filled band and C1 the lowest empty one. Here a transition counts as allowed if f reaches 0.05 along some axis, as forbidden if it stays under 0.001, and as weak in between. These are the lowest at the points of the further run, among those from at most the 11 highest filled bands to at most the 7 lowest empty ones, with r²SCAN+rVV10+U's own energies.

At (0.15, 0.3, 0.25):

| ΔE (eV) | Spin | From | To | r² along x, y, z (Å²) | f along x | f along y | f along z | Kind |
| --- | --- | --- | --- | --- | --- | --- | --- | --- |
| 0.870 | 1 | V1 (Cr d 71% and Br p 25%) | C1 (Cr d 76% and As p 11%) | 0.1660, 0.3196, 0.3679 | 0.0379 | 0.0730 | 0.0840 | allowed |
| 1.163 | 1 | V2 (Cr d 75% and Br p 22%) | C1 (Cr d 76% and As p 11%) | 0.0922, 0.5272, 0.0089 | 0.0282 | 0.1610 | 0.0027 | allowed |
| 1.278 | 1 | V3 (Cr d 68%, As p 16% and Br p 13%) | C1 (Cr d 76% and As p 11%) | 0.5179, 0.0141, 0.0105 | 0.1737 | 0.0047 | 0.0035 | allowed |
| 1.325 | 1 | V4 (Cr d 78% and Br p 12%) | C1 (Cr d 76% and As p 11%) | 1.1095, 0.1582, 0.1151 | 0.3860 | 0.0550 | 0.0401 | allowed |
| 1.515 | 1 | V5 (Cr d 61%, As p 25% and Br p 10%) | C1 (Cr d 76% and As p 11%) | 0.5073, 0.0991, 0.0002 | 0.2017 | 0.0394 | 0.0001 | allowed |
| 1.762 | 1 | V1 (Cr d 71% and Br p 25%) | C2 (Cr d 52%, As p 31% and Br p 10%) | 0.6152, 0.0942, 0.0264 | 0.2846 | 0.0436 | 0.0122 | allowed |
| 1.820 | 1 | V6 (Cr d 77% and Br p 22%) | C1 (Cr d 76% and As p 11%) | 0.0012, 0.0046, 0.0019 | 0.0006 | 0.0022 | 0.0009 | weak |
| 1.824 | 1 | V7 (Cr d 77% and Br p 22%) | C1 (Cr d 76% and As p 11%) | 0.0007, 0.0260, 0.0013 | 0.0003 | 0.0124 | 0.0006 | weak |
| 1.999 | 1 | V1 (Cr d 71% and Br p 25%) | C3 (Cr d 79% and Br p 16%) | 0.0197, 0.0031, 0.0003 | 0.0103 | 0.0016 | 0.0002 | weak |
| 2.003 | 1 | V1 (Cr d 71% and Br p 25%) | C4 (Cr d 78% and Br p 16%) | 0.0108, 0.0041, 0.0042 | 0.0057 | 0.0022 | 0.0022 | weak |
| 2.055 | 1 | V2 (Cr d 75% and Br p 22%) | C2 (Cr d 52%, As p 31% and Br p 10%) | 0.1038, 0.0013, 0.0020 | 0.0560 | 0.0007 | 0.0011 | allowed |
| 2.132 | 1 | V8 (Cr d 81% and Br p 16%) | C1 (Cr d 76% and As p 11%) | 0.0005, 0.0001, 0.0001 | 0.0003 | 0.0001 | 0.0001 | forbidden |

At (0.167, 0.333, 0):

| ΔE (eV) | Spin | From | To | r² along x, y, z (Å²) | f along x | f along y | f along z | Kind |
| --- | --- | --- | --- | --- | --- | --- | --- | --- |
| 0.830 | 1 | V1 (Cr d 70% and Br p 26%) | C1 (Cr d 77% and As p 10%) | 0.2295, 0.4075, 0.4922 | 0.0500 | 0.0887 | 0.1072 | allowed |
| 1.189 | 1 | V2 (Cr d 77% and Br p 17%) | C1 (Cr d 77% and As p 10%) | 0.1969, 0.1497, 0.0096 | 0.0614 | 0.0467 | 0.0030 | allowed |
| 1.249 | 1 | V3 (Cr d 75% and Br p 15%) | C1 (Cr d 77% and As p 10%) | 0.0467, 0.3350, 0.0359 | 0.0153 | 0.1098 | 0.0118 | allowed |
| 1.311 | 1 | V4 (Cr d 70%, As p 16% and Br p 11%) | C1 (Cr d 77% and As p 10%) | 1.2198, 0.1027, 0.0672 | 0.4198 | 0.0354 | 0.0231 | allowed |
| 1.516 | 1 | V5 (Cr d 61%, As p 25% and Br p 11%) | C1 (Cr d 77% and As p 10%) | 0.6271, 0.0817, 0.0014 | 0.2496 | 0.0325 | 0.0006 | allowed |
| 1.723 | 1 | V1 (Cr d 70% and Br p 26%) | C2 (Cr d 53% and As p 30%) | 0.4434, 0.1042, 0.0248 | 0.2005 | 0.0471 | 0.0112 | allowed |
| 1.822 | 1 | V6 (Cr d 75% and Br p 24%) | C1 (Cr d 77% and As p 10%) | 0.0000, 0.0232, 0.0006 | 0.0000 | 0.0111 | 0.0003 | weak |
| 1.835 | 1 | V7 (Cr d 79% and Br p 20%) | C1 (Cr d 77% and As p 10%) | 0.0009, 0.0112, 0.0023 | 0.0004 | 0.0054 | 0.0011 | weak |
| 1.925 | 1 | V1 (Cr d 70% and Br p 26%) | C3 (Cr d 79% and Br p 15%) | 0.0308, 0.0013, 0.0000 | 0.0156 | 0.0006 | 0.0000 | weak |
| 1.938 | 1 | V1 (Cr d 70% and Br p 26%) | C4 (Cr d 80% and Br p 15%) | 0.0068, 0.0081, 0.0002 | 0.0034 | 0.0041 | 0.0001 | weak |
| 2.046 | 2 | V1 (As p 77% and Cr d 11%) | C1 (As p 65% and Cr d 27%) | 0.0197, 0.1585, 0.0001 | 0.0106 | 0.0851 | 0.0000 | allowed |
| 2.082 | 1 | V2 (Cr d 77% and Br p 17%) | C2 (Cr d 53% and As p 30%) | 0.2182, 0.0603, 0.0310 | 0.1192 | 0.0330 | 0.0169 | allowed |

At (0.167, 0, 0):

| ΔE (eV) | Spin | From | To | r² along x, y, z (Å²) | f along x | f along y | f along z | Kind |
| --- | --- | --- | --- | --- | --- | --- | --- | --- |
| 0.830 | 1 | V1 (Cr d 72% and Br p 26%) | C1 (Cr d 76% and As p 11%) | 0.0001, 1.9268, 0.0000 | 0.0000 | 0.4197 | 0.0000 | allowed |
| 1.108 | 1 | V2 (Cr d 73% and Br p 15%) | C1 (Cr d 76% and As p 11%) | 1.9428, 0.0001, 0.2829 | 0.5653 | 0.0000 | 0.0823 | allowed |
| 1.291 | 1 | V3 (Cr d 70%, Br p 16% and As p 11%) | C1 (Cr d 76% and As p 11%) | 0.1549, 0.0006, 0.0117 | 0.0525 | 0.0002 | 0.0040 | allowed |
| 1.324 | 1 | V4 (Cr d 77% and Br p 16%) | C1 (Cr d 76% and As p 11%) | 0.0004, 0.1330, 0.0000 | 0.0001 | 0.0462 | 0.0000 | weak |
| 1.634 | 1 | V5 (Cr d 59% and As p 30%) | C1 (Cr d 76% and As p 11%) | 0.4778, 0.0000, 0.0067 | 0.2050 | 0.0000 | 0.0029 | allowed |
| 1.771 | 1 | V6 (Cr d 77% and Br p 22%) | C1 (Cr d 76% and As p 11%) | 0.0000, 0.0741, 0.0000 | 0.0000 | 0.0345 | 0.0000 | weak |
| 1.811 | 1 | V7 (Cr d 76% and Br p 21%) | C1 (Cr d 76% and As p 11%) | 0.0037, 0.0000, 0.0001 | 0.0018 | 0.0000 | 0.0000 | weak |
| 1.979 | 1 | V1 (Cr d 72% and Br p 26%) | C2 (Cr d 51%, As p 32% and Br p 11%) | 0.4899, 0.0000, 0.2142 | 0.2544 | 0.0000 | 0.1112 | allowed |
| 2.015 | 1 | V8 (Cr d 73% and Br p 16%) | C1 (Cr d 76% and As p 11%) | 0.0000, 0.8578, 0.0000 | 0.0000 | 0.4536 | 0.0000 | allowed |
| 2.080 | 1 | V9 (Cr d 76% and Br p 22%) | C1 (Cr d 76% and As p 11%) | 0.0000, 0.0160, 0.0000 | 0.0000 | 0.0087 | 0.0000 | weak |
| 2.082 | 2 | V1 (As p 79% and Cr d 12%) | C1 (As p 65% and Cr d 26%) | 0.0000, 0.2151, 0.0000 | 0.0000 | 0.1175 | 0.0000 | allowed |
| 2.085 | 1 | V1 (Cr d 72% and Br p 26%) | C3 (Cr d 79% and Br p 18%) | 0.0120, 0.0000, 0.0011 | 0.0066 | 0.0000 | 0.0006 | weak |

At Γ:

| ΔE (eV) | Spin | From | To | r² along x, y, z (Å²) | f along x | f along y | f along z | Kind |
| --- | --- | --- | --- | --- | --- | --- | --- | --- |
| 1.567 | 1 | V1 (Cr d 73% and Br p 23%) | C1 (Cr d 65%, As p 23% and Br p 10%) | 0.0000, 0.0001, 0.0000 | 0.0000 | 0.0000 | 0.0000 | forbidden |
| 1.652 | 2 | V1 (As p 79% and Cr d 12%) | C1 (As p 51% and Cr d 25%) | 0.0984, 0.0000, 0.0510 | 0.0427 | 0.0000 | 0.0221 | weak |
| 1.745 | 1 | V2 (Cr d 66% and Br p 22%) | C1 (Cr d 65%, As p 23% and Br p 10%) | 2.2505, 0.0000, 0.2883 | 1.0304 | 0.0000 | 0.1320 | allowed |
| 1.921 | 1 | V3 (Cr d 79% and Br p 17%) | C1 (Cr d 65%, As p 23% and Br p 10%) | 0.0000, 0.0000, 0.0000 | 0.0000 | 0.0000 | 0.0000 | forbidden |
| 2.022 | 1 | V4 (Cr d 77% and Br p 17%) | C1 (Cr d 65%, As p 23% and Br p 10%) | 0.0000, 0.0210, 0.0000 | 0.0000 | 0.0111 | 0.0000 | weak |
| 2.089 | 1 | V5 (Cr d 51% and As p 40%) | C1 (Cr d 65%, As p 23% and Br p 10%) | 0.0000, 0.0000, 0.0000 | 0.0000 | 0.0000 | 0.0000 | forbidden |
| 2.092 | 1 | V1 (Cr d 73% and Br p 23%) | C2 (Cr d 49%, As p 32% and Br p 13%) | 0.2946, 0.0000, 0.2325 | 0.1617 | 0.0000 | 0.1277 | allowed |
| 2.131 | 1 | V1 (Cr d 73% and Br p 23%) | C3 (As p 47%, As s 21% and Cr d 20%) | 0.0000, 0.0000, 0.0000 | 0.0000 | 0.0000 | 0.0000 | forbidden |
| 2.269 | 1 | V2 (Cr d 66% and Br p 22%) | C2 (Cr d 49%, As p 32% and Br p 13%) | 0.0000, 0.4994, 0.0000 | 0.0000 | 0.2974 | 0.0000 | allowed |
| 2.308 | 1 | V2 (Cr d 66% and Br p 22%) | C3 (As p 47%, As s 21% and Cr d 20%) | 0.0000, 0.0000, 0.0000 | 0.0000 | 0.0000 | 0.0000 | forbidden |
| 2.323 | 1 | V6 (Cr d 77% and Br p 22%) | C1 (Cr d 65%, As p 23% and Br p 10%) | 0.0000, 0.0025, 0.0000 | 0.0000 | 0.0015 | 0.0000 | weak |
| 2.346 | 1 | V7 (Cr d 76% and Br p 22%) | C1 (Cr d 65%, As p 23% and Br p 10%) | 0.0000, 0.0000, 0.0000 | 0.0000 | 0.0000 | 0.0000 | forbidden |

The lowest transition, at (0.167, 0.333, 0), goes from Cr d 70% and Br p 26% to Cr d 77% and As p 10%. It is allowed, with f = 0.107 along z.

#### The spectrum

These are rows of VASP's imaginary part, every 0.1 eV and then every 0.5, on the 10×5×2 mesh, from just under the gap, before any shift.

```
  frequency dependent IMAGINARY DIELECTRIC FUNCTION (independent particle, no local field effects) density-density
     E(ev)      X         Y         Z
    0.600000    0.000051    0.000406    0.000103
    0.700000    0.006745    0.039987    0.011159
    0.800000    0.168059    0.556624    0.209683
    0.900000    0.793683    1.187741    0.752764
    1.000000    0.873399    0.538183    0.540478
    1.100000    1.263208    0.324269    0.284462
    1.200000    2.003361    0.524875    0.625826
    1.300000    2.799037    0.621592    0.793028
    1.400000    2.190326    0.443018    0.385700
    1.500000    3.377461    0.446104    0.444435
    1.600000    4.397118    0.405231    0.690017
    1.700000    2.867800    0.613337    0.627331
    1.800000    2.773010    1.418617    0.463250
    1.900000    4.155587    1.441148    0.664508
    2.000000    4.299658    1.618973    0.931085
    2.100000    3.162035    2.566830    0.672618
    2.200000    3.409329    3.053254    0.522373
    2.300000    3.566843    2.590453    0.461248
    2.400000    2.786745    2.091895    0.509779
    2.500000    1.649193    1.193972    0.438639
    2.600000    1.042895    1.195342    0.409688
    2.700000    0.772426    1.122466    0.487193
    2.800000    0.694287    1.160129    0.740270
    2.900000    0.810320    2.046685    0.889243
    3.000000    0.764710    3.820287    1.076931
    3.100000    0.882225    5.257620    1.023667
    3.200000    1.111025    8.025137    0.787908
    3.300000    0.998953    8.360613    0.654530
    3.400000    0.748887    3.836976    0.549535
    3.500000    1.015938    2.210158    0.636641
    3.600000    1.458330    2.170482    0.857843
    3.700000    1.531566    2.440716    1.079973
    3.800000    1.313692    2.708630    1.230998
    3.900000    1.273515    2.764203    1.502593
    4.000000    1.267181    2.456021    1.512500
    4.100000    1.498606    2.642858    1.455116
    4.200000    1.473814    2.960489    1.279246
    4.300000    1.184516    2.963146    1.211288
    4.400000    0.966221    3.301993    1.296420
    4.500000    1.186988    4.734713    1.975617
    4.600000    1.570505    4.818261    2.611868
    4.700000    2.037965    3.130507    2.516720
    4.800000    2.573421    2.371699    2.467954
    4.900000    2.590660    2.884853    2.189745
    5.000000    2.426021    2.956962    1.904465
    5.100000    2.454270    2.190817    2.129118
    5.200000    2.385219    1.979610    2.199540
    5.300000    2.584595    2.210336    2.212368
    5.400000    3.134557    2.030754    2.606599
    5.500000    3.087963    1.914366    2.728790
    5.600000    2.487229    1.781488    2.392623
    5.700000    2.726613    1.770104    2.490102
    5.800000    3.109520    2.460687    2.935991
    5.900000    3.102637    2.987883    3.344531
    6.000000    3.312004    2.538385    3.042317
    6.100000    2.996435    2.344992    2.887094
    6.200000    3.044926    2.563325    3.187506
    6.300000    3.499390    2.952312    3.904003
    6.400000    3.704293    3.692968    4.066804
    6.500000    3.656735    4.002516    3.833270
    6.600000    4.028844    4.119955    3.826711
    6.700000    4.242215    4.095215    3.848816
    6.800000    4.205325    3.966139    3.848804
    6.900000    4.421430    4.012957    3.782979
    7.000000    4.057656    3.926590    3.554491
    7.100000    3.567114    3.752960    3.428930
    7.200000    3.587304    3.636090    3.730326
    7.300000    4.198085    4.038460    4.077161
    7.400000    4.464793    3.895119    3.991948
    7.500000    4.457336    3.933766    4.009529
    7.600000    4.488117    3.900667    4.183960
    7.700000    4.182348    3.587661    4.406114
    7.800000    4.103995    3.382641    4.651408
    7.900000    4.108090    3.388268    4.902969
    8.000000    4.503538    3.456931    4.815385
    8.100000    4.515286    3.817364    4.702565
    8.200000    4.468803    3.986162    4.795075
    8.300000    4.778899    4.312484    4.812029
    8.400000    4.753454    4.405308    4.739248
    8.500000    4.939311    4.827386    5.169058
    8.600000    5.141045    5.364856    5.080735
    8.700000    5.348974    5.074544    4.819711
    8.800000    5.272739    4.827415    5.003333
    8.900000    5.387624    5.058617    5.337129
    9.000000    5.115574    4.978803    5.426330
    9.100000    4.892724    4.853375    5.196903
    9.200000    4.709864    4.762552    4.644372
    9.300000    4.719281    4.632347    4.363635
    9.400000    4.821566    4.441424    4.485908
    9.500000    4.757905    4.768126    4.476201
    9.600000    4.763142    5.228994    4.319692
    9.700000    4.896783    5.187874    4.123661
    9.800000    4.719713    5.016075    4.150595
    9.900000    4.418665    4.808992    4.259922
   10.000000    4.672459    4.622586    4.220127
   10.100000    4.808979    4.559826    4.193607
   10.200000    4.654573    4.698622    4.280150
   10.300000    4.469278    4.740831    4.216520
   10.400000    4.398402    4.524132    4.150994
   10.500000    4.392721    4.333330    4.303867
   10.600000    4.420044    4.117436    4.340560
   10.700000    4.497336    4.205095    4.253115
   10.800000    4.280323    4.243804    3.980894
   11.000000    4.155183    4.122656    3.379630
   11.500000    3.359414    3.142468    3.006740
   12.000000    3.694169    2.997525    2.726899
   12.500000    2.476824    2.899784    2.429605
   13.000000    2.114537    2.009023    2.001935
   13.500000    1.568360    1.759434    1.656321
   14.000000    1.289326    1.309173    1.446498
   14.500000    1.157184    1.141605    1.124523
   15.000000    0.964510    1.021371    1.024620
   15.500000    0.928243    0.876492    0.904906
   16.000000    0.790034    0.760903    0.937503
   16.500000    0.712839    0.642927    0.826844
   17.000000    0.692079    0.645444    0.833986
   17.500000    0.675432    0.610266    0.737849
   18.000000    0.576622    0.546901    0.709626
   18.500000    0.566907    0.552022    0.667020
   19.000000    0.493495    0.492937    0.643286
   19.500000    0.435264    0.415896    0.618011
   20.000000    0.432858    0.404797    0.543163
   20.500000    0.405693    0.377192    0.510176
   21.000000    0.362481    0.367942    0.461093
   21.500000    0.361907    0.346309    0.391577
   22.000000    0.324748    0.319426    0.334158
   22.500000    0.296442    0.305062    0.307936
   23.000000    0.222156    0.229002    0.266042
   23.500000    0.199981    0.232491    0.236831
```

Every transition under 30 eV was moved up by the 0.721 eV that brings the gap to HSE06's, with its dipole kept, and ε₁ was found again. That takes the mean static permittivity from 5.36 to 4.72, with principal values from 4.06 to 5.11.

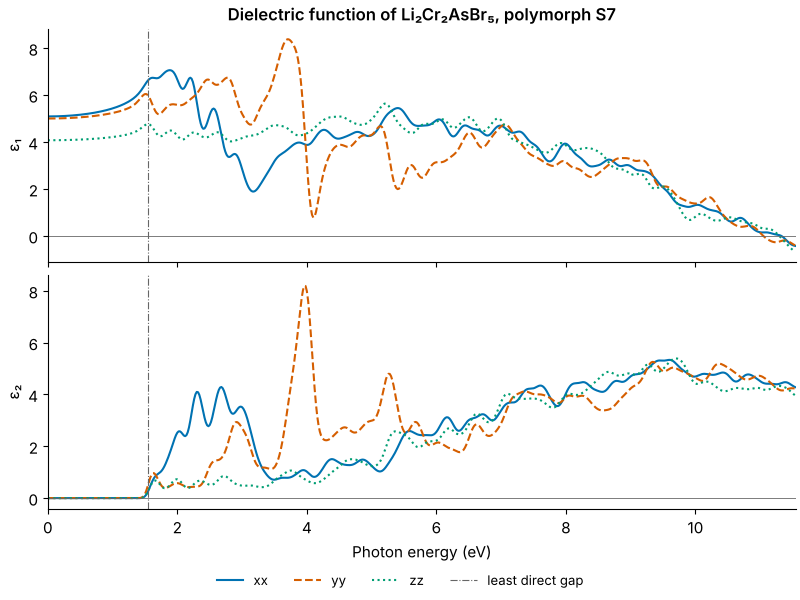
The real (top) and imaginary (bottom) diagonal parts of the dielectric tensor from independent transitions in r²SCAN+rVV10+U, moved up by 0.72 eV to HSE06's gap, smoothed by 0.05 eV.

The table gives the tensor that results, in the axes above, each value as a mean over 0.02 eV. The complex index is n + ik = √ε, the absorption coefficient is α = 4πk/λ, and the reflectance face on is |(√ε − 1)/(√ε + 1)|². In the table n, k and α are those of the mean of the tensor's diagonal, and R is the mean over its three principal polarisations.

| Energy (eV) | ε₁ xx | ε₁ yy | ε₁ zz | ε₁ xz | ε₂ xx | ε₂ yy | ε₂ zz | ε₂ xz | n | k | α (1/µm) | R (%) |
| --- | --- | --- | --- | --- | --- | --- | --- | --- | --- | --- | --- | --- |
| 0.0 | 5.09 | 5.00 | 4.08 | 0.14 | 0.00 | 0.00 | 0.00 | 0.00 | 2.173 | 0.000 | 0.00 | 13.6 |
| 0.5 | 5.16 | 5.05 | 4.11 | 0.15 | 0.00 | 0.00 | 0.00 | 0.00 | 2.185 | 0.000 | 0.00 | 13.8 |
| 0.6 | 5.20 | 5.08 | 4.12 | 0.16 | 0.00 | 0.00 | 0.00 | 0.00 | 2.190 | 0.000 | 0.00 | 13.9 |
| 0.7 | 5.24 | 5.11 | 4.14 | 0.17 | 0.00 | 0.00 | 0.00 | 0.00 | 2.197 | 0.000 | 0.00 | 14.0 |
| 0.8 | 5.29 | 5.14 | 4.16 | 0.18 | 0.00 | 0.00 | 0.00 | 0.00 | 2.205 | 0.000 | 0.00 | 14.1 |
| 0.9 | 5.35 | 5.18 | 4.18 | 0.20 | 0.00 | 0.00 | 0.00 | 0.00 | 2.215 | 0.000 | 0.00 | 14.2 |
| 1.0 | 5.43 | 5.24 | 4.21 | 0.22 | 0.00 | 0.00 | 0.00 | 0.00 | 2.227 | 0.000 | 0.00 | 14.4 |
| 1.1 | 5.53 | 5.30 | 4.25 | 0.25 | 0.00 | 0.00 | 0.00 | 0.00 | 2.242 | 0.000 | 0.00 | 14.6 |
| 1.2 | 5.65 | 5.39 | 4.30 | 0.29 | 0.00 | 0.00 | 0.00 | 0.00 | 2.261 | 0.000 | 0.00 | 14.9 |
| 1.3 | 5.81 | 5.51 | 4.37 | 0.34 | 0.00 | 0.00 | 0.00 | 0.00 | 2.287 | 0.000 | 0.00 | 15.2 |
| 1.4 | 6.04 | 5.74 | 4.49 | 0.45 | 0.00 | 0.00 | 0.00 | 0.00 | 2.329 | 0.000 | 0.00 | 15.8 |
| 1.5 | 6.44 | 6.15 | 4.74 | 0.68 | 0.00 | 0.00 | 0.00 | 0.00 | 2.404 | 0.000 | 0.00 | 16.8 |
| 1.6 | 6.82 | 5.75 | 4.77 | 0.78 | 0.63 | 1.17 | 0.64 | 0.59 | 2.410 | 0.169 | 2.73 | 17.2 |
| 1.7 | 6.64 | 5.05 | 4.20 | 0.26 | 0.95 | 0.71 | 0.68 | 0.74 | 2.307 | 0.169 | 2.91 | 15.7 |
| 1.8 | 7.00 | 5.41 | 4.33 | 0.35 | 1.18 | 0.32 | 0.30 | 0.52 | 2.365 | 0.126 | 2.30 | 16.4 |
| 1.9 | 7.10 | 5.63 | 4.56 | 0.40 | 1.82 | 0.50 | 0.55 | 0.85 | 2.409 | 0.198 | 3.81 | 17.3 |
| 2.0 | 6.74 | 5.58 | 4.26 | -0.05 | 2.71 | 0.62 | 0.81 | 1.14 | 2.369 | 0.291 | 5.91 | 17.2 |
| 2.1 | 6.01 | 5.57 | 4.04 | -0.41 | 2.30 | 0.46 | 0.45 | 0.66 | 2.293 | 0.233 | 4.96 | 15.9 |
| 2.2 | 7.10 | 5.84 | 4.40 | 0.03 | 2.81 | 0.42 | 0.37 | 0.69 | 2.417 | 0.248 | 5.53 | 17.6 |
| 2.3 | 5.70 | 6.02 | 4.40 | -0.46 | 4.51 | 0.44 | 0.68 | 1.23 | 2.351 | 0.399 | 9.29 | 18.5 |
| 2.4 | 4.24 | 6.53 | 4.18 | -1.15 | 3.25 | 0.53 | 0.67 | 0.72 | 2.256 | 0.328 | 7.99 | 16.9 |
| 2.5 | 5.26 | 6.72 | 4.23 | -1.11 | 2.54 | 1.32 | 0.47 | 0.02 | 2.344 | 0.308 | 7.80 | 16.7 |
| 2.6 | 5.52 | 6.35 | 4.46 | -0.61 | 3.93 | 1.44 | 0.59 | -0.43 | 2.371 | 0.419 | 11.05 | 18.1 |
| 2.7 | 3.92 | 6.59 | 4.31 | -0.02 | 4.47 | 1.54 | 0.91 | -0.18 | 2.280 | 0.506 | 13.85 | 18.3 |
| 2.8 | 3.19 | 6.88 | 3.98 | 0.01 | 3.31 | 2.25 | 0.74 | 0.21 | 2.216 | 0.474 | 13.45 | 16.8 |
| 2.9 | 3.67 | 5.95 | 4.07 | -0.21 | 3.29 | 3.12 | 0.54 | 0.56 | 2.200 | 0.526 | 15.46 | 16.9 |
| 3.0 | 2.84 | 5.18 | 4.17 | -0.68 | 3.65 | 2.68 | 0.46 | 0.42 | 2.088 | 0.543 | 16.50 | 16.5 |
| 3.1 | 1.99 | 4.69 | 4.27 | -0.60 | 2.94 | 2.26 | 0.50 | 0.07 | 1.970 | 0.482 | 15.15 | 14.8 |
| 3.2 | 1.84 | 4.89 | 4.28 | -0.52 | 1.87 | 1.29 | 0.46 | 0.16 | 1.940 | 0.311 | 10.10 | 12.5 |
| 3.3 | 2.28 | 5.61 | 4.41 | -0.70 | 1.16 | 1.18 | 0.41 | 0.07 | 2.038 | 0.225 | 7.54 | 12.2 |
| 3.4 | 2.70 | 5.99 | 4.61 | -0.65 | 0.83 | 1.16 | 0.45 | -0.14 | 2.115 | 0.192 | 6.61 | 12.8 |
| 3.5 | 3.22 | 6.79 | 4.75 | -0.56 | 0.67 | 1.09 | 0.69 | -0.19 | 2.226 | 0.183 | 6.50 | 14.2 |
| 3.6 | 3.49 | 7.90 | 4.69 | -0.52 | 0.81 | 1.79 | 0.86 | -0.23 | 2.328 | 0.248 | 9.04 | 15.7 |
| 3.7 | 3.66 | 8.54 | 4.62 | -0.49 | 0.77 | 3.44 | 1.05 | -0.32 | 2.396 | 0.365 | 13.70 | 16.9 |
| 3.8 | 3.92 | 8.13 | 4.33 | -0.35 | 0.85 | 5.05 | 1.06 | -0.36 | 2.387 | 0.486 | 18.74 | 17.5 |
| 3.9 | 4.02 | 7.25 | 4.27 | -0.29 | 1.07 | 7.44 | 0.82 | -0.35 | 2.369 | 0.657 | 25.95 | 18.7 |
| 4.0 | 3.82 | 2.92 | 4.36 | -0.15 | 1.07 | 8.74 | 0.68 | -0.30 | 2.096 | 0.834 | 33.81 | 19.7 |
| 4.1 | 4.05 | 0.16 | 4.55 | -0.19 | 0.76 | 4.63 | 0.56 | -0.12 | 1.796 | 0.552 | 22.93 | 18.0 |
| 4.2 | 4.48 | 2.04 | 4.83 | -0.37 | 0.94 | 2.30 | 0.61 | -0.11 | 1.972 | 0.326 | 13.86 | 13.2 |
| 4.3 | 4.55 | 3.13 | 5.02 | -0.50 | 1.38 | 2.20 | 0.81 | -0.31 | 2.087 | 0.350 | 15.27 | 14.0 |
| 4.4 | 4.22 | 3.74 | 5.08 | -0.29 | 1.55 | 2.37 | 1.04 | -0.56 | 2.120 | 0.391 | 17.42 | 14.5 |
| 4.5 | 4.12 | 3.92 | 5.10 | -0.05 | 1.34 | 2.63 | 1.20 | -0.38 | 2.131 | 0.404 | 18.43 | 14.8 |
| 4.6 | 4.23 | 3.80 | 5.03 | -0.20 | 1.28 | 2.80 | 1.47 | -0.29 | 2.131 | 0.434 | 20.22 | 15.0 |
| 4.7 | 4.36 | 3.82 | 4.83 | -0.14 | 1.26 | 2.51 | 1.51 | -0.45 | 2.123 | 0.414 | 19.72 | 14.7 |
| 4.8 | 4.48 | 4.20 | 4.73 | 0.02 | 1.44 | 2.56 | 1.47 | -0.29 | 2.156 | 0.423 | 20.59 | 15.2 |
| 4.9 | 4.26 | 4.32 | 4.74 | -0.17 | 1.50 | 2.90 | 1.31 | -0.19 | 2.153 | 0.443 | 22.00 | 15.3 |
| 5.0 | 4.25 | 4.23 | 4.95 | -0.24 | 1.25 | 2.97 | 1.22 | -0.38 | 2.157 | 0.420 | 21.29 | 15.3 |
| 5.1 | 4.53 | 4.68 | 5.30 | -0.05 | 1.00 | 3.17 | 1.26 | -0.45 | 2.236 | 0.405 | 20.92 | 16.3 |
| 5.2 | 5.07 | 4.63 | 5.75 | -0.02 | 1.10 | 4.48 | 1.77 | -0.30 | 2.329 | 0.525 | 27.70 | 18.8 |
| 5.3 | 5.32 | 2.74 | 5.40 | -0.13 | 1.49 | 4.98 | 2.55 | -0.33 | 2.224 | 0.676 | 36.33 | 19.8 |
| 5.4 | 5.50 | 1.80 | 4.81 | -0.11 | 1.92 | 3.46 | 2.58 | -0.40 | 2.105 | 0.631 | 34.52 | 17.9 |
| 5.5 | 5.30 | 2.46 | 4.59 | -0.17 | 2.49 | 2.39 | 2.46 | -0.49 | 2.110 | 0.580 | 32.34 | 15.9 |
| 5.6 | 4.82 | 3.18 | 4.33 | 0.04 | 2.63 | 2.73 | 2.28 | -0.69 | 2.115 | 0.601 | 34.13 | 16.2 |
| 5.7 | 4.67 | 2.69 | 4.50 | 0.22 | 2.44 | 3.05 | 1.90 | -0.53 | 2.075 | 0.594 | 34.34 | 16.1 |
| 5.8 | 4.71 | 2.37 | 4.82 | 0.17 | 2.43 | 2.36 | 2.07 | -0.50 | 2.067 | 0.553 | 32.51 | 15.4 |
| 5.9 | 4.70 | 2.95 | 4.74 | 0.25 | 2.42 | 1.95 | 2.21 | -0.58 | 2.098 | 0.523 | 31.27 | 15.1 |
| 6.0 | 4.97 | 3.18 | 4.85 | 0.43 | 2.49 | 2.18 | 2.18 | -0.59 | 2.148 | 0.532 | 32.34 | 15.9 |
| 6.1 | 4.94 | 3.11 | 5.05 | 0.66 | 3.03 | 2.08 | 2.47 | -0.49 | 2.169 | 0.582 | 36.00 | 16.5 |
| 6.2 | 4.32 | 3.33 | 4.69 | 0.80 | 3.18 | 1.92 | 2.78 | -0.12 | 2.121 | 0.620 | 38.94 | 16.2 |
| 6.3 | 4.21 | 3.51 | 4.57 | 0.56 | 2.58 | 1.83 | 2.46 | 0.07 | 2.096 | 0.547 | 34.91 | 15.1 |
| 6.4 | 4.74 | 4.00 | 4.88 | 0.52 | 2.64 | 1.72 | 2.47 | 0.11 | 2.193 | 0.519 | 33.67 | 16.1 |
| 6.5 | 4.65 | 4.52 | 5.13 | 0.40 | 3.07 | 2.29 | 2.80 | 0.21 | 2.264 | 0.601 | 39.58 | 17.8 |
| 6.6 | 4.54 | 4.13 | 4.83 | 0.39 | 3.07 | 2.97 | 3.33 | 0.22 | 2.234 | 0.699 | 46.75 | 18.3 |
| 6.7 | 4.46 | 3.66 | 4.39 | 0.28 | 3.29 | 2.65 | 3.15 | 0.42 | 2.159 | 0.702 | 47.65 | 17.5 |
| 6.8 | 4.18 | 3.99 | 4.58 | -0.08 | 3.09 | 2.34 | 2.87 | 0.39 | 2.159 | 0.641 | 44.17 | 16.9 |
| 6.9 | 4.59 | 4.39 | 4.97 | -0.13 | 2.95 | 2.51 | 3.07 | 0.10 | 2.248 | 0.632 | 44.23 | 17.9 |
| 7.0 | 4.74 | 4.69 | 5.03 | -0.07 | 3.42 | 2.84 | 3.75 | 0.03 | 2.311 | 0.722 | 51.23 | 19.5 |
| 7.1 | 4.50 | 4.79 | 4.36 | 0.00 | 3.71 | 3.54 | 4.11 | -0.03 | 2.288 | 0.828 | 59.57 | 20.4 |
| 7.2 | 4.35 | 4.27 | 4.06 | -0.01 | 3.65 | 3.99 | 3.85 | 0.05 | 2.228 | 0.860 | 62.73 | 20.1 |
| 7.3 | 4.52 | 3.97 | 3.99 | -0.10 | 3.91 | 4.07 | 3.84 | -0.07 | 2.223 | 0.886 | 65.54 | 20.4 |
| 7.4 | 4.13 | 3.57 | 3.89 | 0.06 | 4.27 | 4.14 | 3.83 | -0.14 | 2.178 | 0.936 | 70.24 | 20.6 |
| 7.5 | 3.92 | 3.40 | 3.76 | 0.08 | 4.19 | 3.99 | 3.86 | -0.04 | 2.138 | 0.938 | 71.34 | 20.3 |
| 7.6 | 3.67 | 3.27 | 3.61 | 0.04 | 4.41 | 4.02 | 3.80 | -0.01 | 2.109 | 0.966 | 74.45 | 20.4 |
| 7.7 | 3.17 | 3.08 | 3.50 | 0.00 | 4.18 | 3.94 | 3.62 | -0.06 | 2.042 | 0.958 | 74.78 | 19.7 |
| 7.8 | 3.18 | 2.94 | 3.72 | -0.02 | 3.65 | 3.80 | 3.44 | -0.05 | 2.022 | 0.897 | 70.93 | 18.7 |
| 7.9 | 3.73 | 3.13 | 4.00 | -0.06 | 3.48 | 3.58 | 3.66 | -0.23 | 2.087 | 0.857 | 68.61 | 18.7 |
| 8.0 | 4.02 | 3.20 | 3.88 | 0.16 | 4.07 | 3.97 | 4.03 | -0.28 | 2.141 | 0.940 | 76.18 | 20.4 |
| 8.1 | 3.62 | 2.88 | 3.62 | 0.22 | 4.47 | 3.92 | 4.01 | -0.16 | 2.087 | 0.991 | 81.34 | 20.6 |
| 8.2 | 3.39 | 2.89 | 3.70 | 0.25 | 4.41 | 3.93 | 3.97 | -0.13 | 2.074 | 0.989 | 82.23 | 20.5 |
| 8.3 | 3.10 | 2.61 | 3.75 | 0.28 | 4.53 | 3.96 | 4.13 | -0.06 | 2.051 | 1.026 | 86.27 | 20.9 |
| 8.4 | 2.94 | 2.47 | 3.73 | 0.30 | 4.22 | 3.64 | 4.36 | -0.02 | 2.017 | 1.010 | 86.01 | 20.4 |
| 8.5 | 2.99 | 2.65 | 3.60 | 0.35 | 4.14 | 3.39 | 4.60 | 0.09 | 2.021 | 1.001 | 86.23 | 20.1 |
| 8.6 | 3.18 | 2.90 | 3.38 | 0.19 | 4.06 | 3.39 | 4.84 | 0.30 | 2.040 | 1.004 | 87.53 | 20.3 |
| 8.7 | 3.29 | 3.12 | 2.96 | -0.09 | 4.43 | 3.43 | 4.88 | 0.16 | 2.049 | 1.037 | 91.45 | 20.9 |
| 8.8 | 2.96 | 3.34 | 2.86 | -0.02 | 4.55 | 3.72 | 4.70 | -0.11 | 2.043 | 1.058 | 94.39 | 21.3 |
| 8.9 | 3.00 | 3.31 | 2.83 | 0.17 | 4.44 | 3.96 | 4.77 | -0.12 | 2.049 | 1.072 | 96.66 | 21.6 |
| 9.0 | 3.01 | 3.29 | 2.61 | 0.30 | 4.74 | 4.27 | 4.84 | -0.06 | 2.056 | 1.122 | 102.38 | 22.5 |
| 9.1 | 2.77 | 3.16 | 2.62 | 0.36 | 4.76 | 4.37 | 4.70 | 0.14 | 2.033 | 1.134 | 104.57 | 22.5 |
| 9.2 | 2.79 | 3.28 | 2.67 | 0.18 | 4.86 | 4.68 | 5.07 | 0.31 | 2.072 | 1.176 | 109.61 | 23.4 |
| 9.3 | 2.68 | 2.89 | 2.08 | 0.00 | 5.08 | 5.29 | 5.19 | 0.17 | 2.040 | 1.271 | 119.78 | 24.9 |
| 9.4 | 2.39 | 2.14 | 2.01 | 0.16 | 5.33 | 5.20 | 4.82 | 0.05 | 1.967 | 1.301 | 123.92 | 25.0 |
| 9.5 | 2.04 | 2.09 | 2.15 | 0.25 | 5.28 | 4.82 | 4.96 | 0.27 | 1.941 | 1.293 | 124.53 | 24.8 |
| 9.6 | 1.81 | 2.09 | 1.95 | 0.04 | 5.38 | 5.02 | 5.29 | 0.46 | 1.941 | 1.347 | 131.04 | 25.8 |
| 9.7 | 1.38 | 1.72 | 1.49 | -0.25 | 5.20 | 5.04 | 5.42 | 0.38 | 1.866 | 1.398 | 137.47 | 26.6 |
| 9.8 | 1.30 | 1.58 | 0.94 | -0.36 | 4.94 | 4.87 | 5.29 | 0.10 | 1.798 | 1.400 | 139.06 | 26.6 |
| 9.9 | 1.20 | 1.42 | 0.61 | -0.18 | 4.77 | 4.79 | 4.77 | -0.10 | 1.728 | 1.382 | 138.71 | 26.2 |
| 10.0 | 1.34 | 1.38 | 0.84 | -0.11 | 4.66 | 4.65 | 4.35 | 0.03 | 1.716 | 1.326 | 134.38 | 24.9 |
| 10.1 | 1.28 | 1.41 | 0.98 | -0.20 | 4.81 | 4.48 | 4.48 | -0.09 | 1.729 | 1.328 | 135.90 | 25.0 |
| 10.2 | 1.12 | 1.73 | 0.80 | -0.10 | 4.78 | 4.67 | 4.51 | -0.13 | 1.736 | 1.341 | 138.61 | 25.3 |
| 10.3 | 1.08 | 1.47 | 0.63 | -0.09 | 4.74 | 5.17 | 4.34 | -0.21 | 1.722 | 1.380 | 144.06 | 26.1 |
| 10.4 | 0.97 | 0.97 | 0.67 | 0.03 | 4.87 | 5.19 | 4.13 | -0.27 | 1.685 | 1.404 | 147.95 | 26.5 |
| 10.5 | 0.62 | 0.68 | 0.81 | 0.22 | 4.80 | 5.04 | 4.13 | -0.27 | 1.646 | 1.415 | 150.60 | 26.8 |
| 10.6 | 0.62 | 0.48 | 0.76 | 0.34 | 4.44 | 4.87 | 4.26 | -0.07 | 1.610 | 1.405 | 150.92 | 26.7 |
| 10.7 | 0.83 | 0.36 | 0.62 | 0.28 | 4.60 | 4.66 | 4.24 | 0.10 | 1.604 | 1.403 | 152.14 | 26.7 |
| 10.8 | 0.57 | 0.44 | 0.57 | 0.14 | 4.82 | 4.54 | 4.19 | 0.15 | 1.592 | 1.418 | 155.25 | 27.0 |
| 10.9 | 0.26 | 0.42 | 0.54 | 0.09 | 4.70 | 4.67 | 4.24 | 0.09 | 1.575 | 1.440 | 159.12 | 27.6 |
| 11.0 | 0.13 | 0.13 | 0.33 | 0.08 | 4.50 | 4.75 | 4.26 | 0.06 | 1.534 | 1.468 | 163.72 | 28.4 |
| 11.1 | 0.17 | -0.13 | 0.32 | 0.17 | 4.40 | 4.57 | 4.13 | 0.05 | 1.498 | 1.458 | 163.99 | 28.4 |
| 11.2 | 0.07 | -0.28 | 0.25 | 0.14 | 4.42 | 4.37 | 4.29 | 0.22 | 1.479 | 1.474 | 167.32 | 28.9 |
| 11.3 | 0.06 | -0.24 | -0.01 | -0.02 | 4.39 | 4.13 | 4.35 | 0.15 | 1.454 | 1.475 | 168.94 | 29.1 |
| 11.4 | -0.17 | -0.16 | -0.31 | 0.04 | 4.52 | 4.19 | 4.27 | 0.07 | 1.435 | 1.507 | 174.16 | 30.0 |
| 11.5 | -0.42 | -0.35 | -0.62 | 0.10 | 4.32 | 4.26 | 4.05 | 0.11 | 1.373 | 1.534 | 178.75 | 31.2 |
| 12.0 | -0.77 | -1.01 | -0.57 | -0.13 | 3.27 | 3.25 | 3.34 | 0.06 | 1.139 | 1.442 | 175.42 | 31.6 |
| 12.5 | -0.48 | -0.78 | -0.66 | -0.03 | 3.16 | 2.98 | 2.80 | 0.08 | 1.097 | 1.358 | 172.07 | 29.8 |
| 13.0 | -1.53 | -0.76 | -0.77 | -0.12 | 2.98 | 2.90 | 2.76 | -0.03 | 1.009 | 1.427 | 188.06 | 33.5 |
| 13.5 | -1.24 | -1.28 | -0.79 | -0.03 | 2.38 | 2.34 | 2.24 | -0.06 | 0.856 | 1.354 | 185.33 | 35.1 |
| 14.0 | -1.28 | -1.15 | -0.87 | 0.01 | 1.74 | 1.87 | 1.81 | -0.02 | 0.713 | 1.268 | 179.88 | 37.2 |
| 14.5 | -1.03 | -1.17 | -0.70 | 0.00 | 1.49 | 1.53 | 1.62 | 0.01 | 0.655 | 1.182 | 173.67 | 36.7 |
| 15.0 | -0.79 | -0.81 | -0.72 | 0.02 | 1.20 | 1.20 | 1.31 | -0.05 | 0.584 | 1.057 | 160.66 | 35.6 |
| 15.5 | -0.67 | -0.67 | -0.45 | 0.00 | 1.06 | 1.08 | 1.07 | 0.00 | 0.560 | 0.955 | 150.09 | 33.1 |
| 16.0 | -0.50 | -0.56 | -0.35 | 0.03 | 0.94 | 0.93 | 1.01 | 0.02 | 0.547 | 0.879 | 142.57 | 31.0 |
| 16.5 | -0.50 | -0.45 | -0.20 | 0.00 | 0.87 | 0.81 | 0.95 | -0.01 | 0.534 | 0.819 | 136.96 | 29.6 |
| 17.0 | -0.35 | -0.38 | -0.13 | -0.02 | 0.72 | 0.67 | 0.81 | -0.02 | 0.501 | 0.733 | 126.24 | 28.6 |
| 17.5 | -0.21 | -0.22 | -0.09 | 0.02 | 0.68 | 0.65 | 0.83 | 0.01 | 0.532 | 0.673 | 119.41 | 24.4 |
| 18.0 | -0.16 | -0.13 | -0.04 | 0.01 | 0.69 | 0.63 | 0.78 | 0.02 | 0.546 | 0.639 | 116.55 | 22.2 |
| 18.5 | -0.17 | -0.07 | -0.02 | -0.01 | 0.62 | 0.54 | 0.79 | 0.01 | 0.533 | 0.609 | 114.12 | 22.2 |
| 19.0 | -0.06 | -0.02 | 0.00 | -0.01 | 0.56 | 0.53 | 0.66 | -0.01 | 0.529 | 0.552 | 106.37 | 20.1 |
| 19.5 | -0.03 | -0.02 | 0.04 | 0.00 | 0.53 | 0.54 | 0.63 | -0.01 | 0.531 | 0.535 | 105.78 | 19.4 |
| 20.0 | 0.02 | 0.00 | 0.06 | 0.01 | 0.47 | 0.45 | 0.61 | 0.00 | 0.520 | 0.491 | 99.54 | 18.8 |
| 20.5 | 0.06 | 0.08 | 0.05 | 0.01 | 0.43 | 0.42 | 0.59 | 0.01 | 0.525 | 0.456 | 94.82 | 17.2 |
| 21.0 | 0.09 | 0.11 | 0.08 | -0.01 | 0.42 | 0.37 | 0.51 | 0.02 | 0.516 | 0.421 | 89.54 | 16.6 |
| 21.5 | 0.12 | 0.16 | 0.10 | -0.02 | 0.37 | 0.36 | 0.45 | 0.01 | 0.519 | 0.379 | 82.49 | 15.3 |
| 22.0 | 0.18 | 0.18 | 0.10 | -0.01 | 0.37 | 0.37 | 0.40 | 0.00 | 0.529 | 0.359 | 80.02 | 14.3 |
| 22.5 | 0.16 | 0.21 | 0.14 | -0.01 | 0.35 | 0.34 | 0.37 | -0.02 | 0.530 | 0.334 | 76.20 | 13.6 |
| 23.0 | 0.18 | 0.22 | 0.19 | -0.01 | 0.30 | 0.31 | 0.32 | 0.00 | 0.530 | 0.294 | 68.58 | 12.7 |
| 23.5 | 0.19 | 0.20 | 0.20 | 0.00 | 0.27 | 0.26 | 0.28 | -0.01 | 0.516 | 0.259 | 61.72 | 12.8 |
| 24.0 | 0.24 | 0.28 | 0.25 | 0.00 | 0.21 | 0.23 | 0.26 | 0.01 | 0.549 | 0.213 | 51.70 | 10.2 |
| 24.5 | 0.28 | 0.28 | 0.29 | -0.01 | 0.19 | 0.21 | 0.23 | 0.00 | 0.563 | 0.184 | 45.78 | 9.1 |

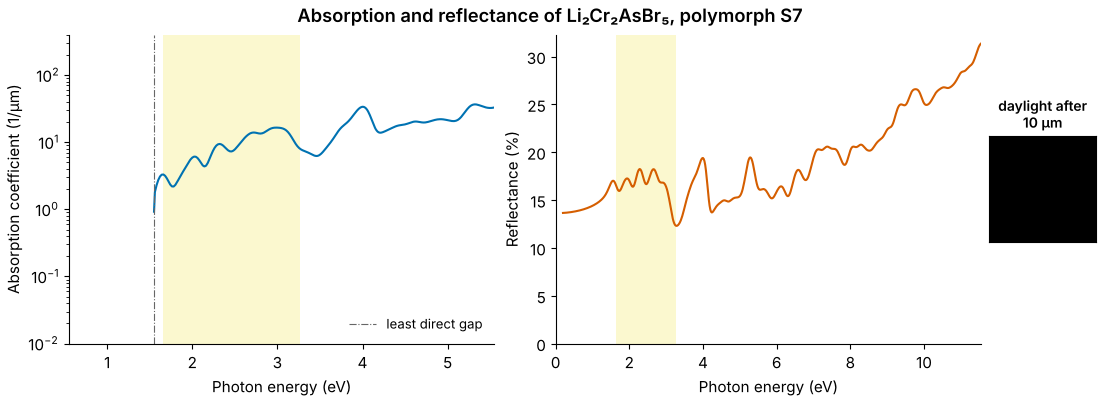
The absorption coefficient of the mean permittivity (left), and the reflectance face on as a mean over polarisations, smoothed by 0.05 eV (middle), moved up by 0.72 eV to HSE06's gap. Yellow marks the visible range. The square is the colour of daylight after 10 µm of the crystal, with no loss to reflection.

Daylight that has passed 10 µm of the crystal has the CIELAB coordinates L* 0, a* 0, b* 0, which is black. With no shift it has L* 0, a* 0, b* 0, which is black. Daylight and the eye are the CIE's standards, D65 and the observer of 1931.

These are the most prominent peaks of the mean ε₂ between bands below 12 eV, after smoothing by 0.1 eV. The shares are those of the transitions within 0.25 eV of each, by the shells on which they start and end.

| Energy (eV) | ε₂ | Largest shares |
| --- | --- | --- |
| 2.88 | 2.22 | Cr d → Cr d 41% and Cr d → As p 18% |
| 3.94 | 2.94 | Br p → As p 24%, As p → As p 14% and Cr d → Cr d 13% |
| 5.34 | 2.71 | Br p → Cr d 27%, Br p → As p 16% and As p → Cr d 12% |
| 9.64 | 5.16 | Br p → Cr d 17%, Br p → Br d 16% and Br p → Br p 12% |

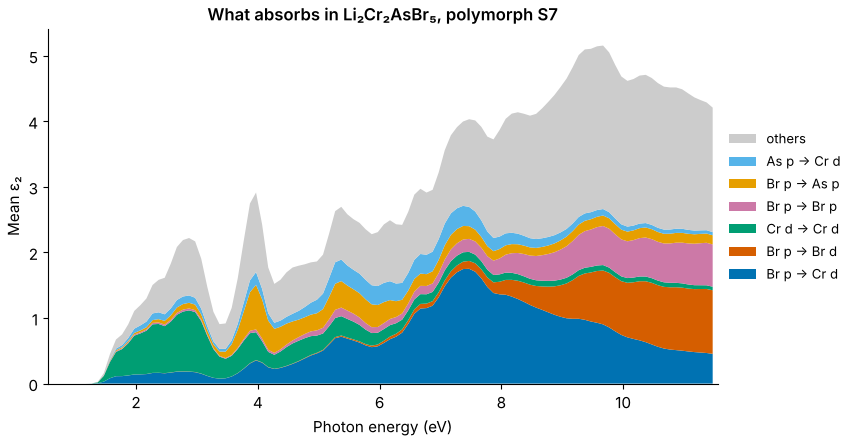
The mean ε₂, moved up by 0.72 eV to HSE06's gap, smoothed by 0.1 eV and split by the shells on which its transitions start and end. The shares are those at the coarser mesh's points, by the states' weights in the atoms' spheres.

#### Energy loss and films

A fast electron loses energy in proportion to −Im(1/ε), which peaks at a plasmon, where ε₁ passes through zero. A peak at which ε₁ stays far from zero comes from transitions between bands, and the main plasmon can lie above the range shown. Local fields, which are left out, move such peaks, and transitions above 30 eV count here only by their static part. The curve is highest near the end of its range, and isn't reliable there, since local fields can damp such a rise strongly and the calculated bands are running out.

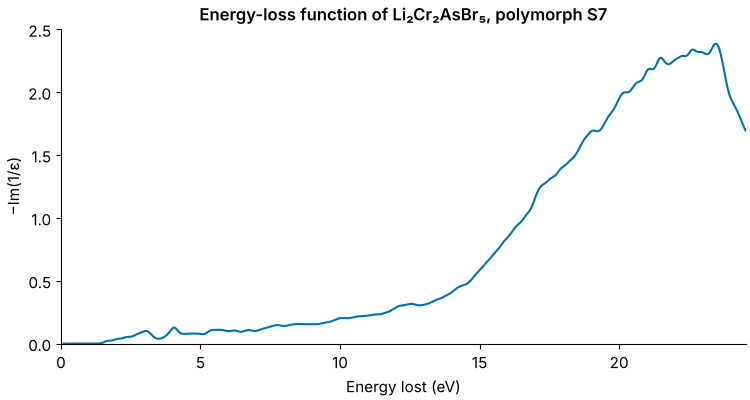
The loss function of the mean permittivity, as fast electrons would see it at small angles, moved up by 0.72 eV to HSE06's gap, smoothed by 0.1 eV.

| Peak (eV) | −Im(1/ε) | ε₁ there | ε₂ there |
| --- | --- | --- | --- |
| 23.46 | 2.39 | 0.20 | 0.27 |

A free-standing film of thickness d passes the share |(1 − r²) e^(iδ) / (1 − r² e^(2iδ))|² of the light, with r = (√ε − 1)/(√ε + 1) and δ = 2π √ε d/λ. The table gives it in %, for the mean permittivity.

| Wavelength (nm) | 50 nm | 200 nm | 1000 nm |
| --- | --- | --- | --- |
| 193 | 13.1 | 0.1 | 0.0 |
| 248 | 28.5 | 1.1 | 0.0 |
| 355 | 47.1 | 18.8 | 0.1 |
| 405 | 32.0 | 3.2 | 0.0 |
| 486 | 35.7 | 11.5 | 0.0 |
| 589 | 45.3 | 24.5 | 0.6 |
| 656 | 46.1 | 28.4 | 1.8 |
| 1064 | 76.2 | 85.2 | 72.7 |
| 1550 | 87.5 | 57.8 | 85.7 |
| 2500 | 94.8 | 62.8 | 72.6 |

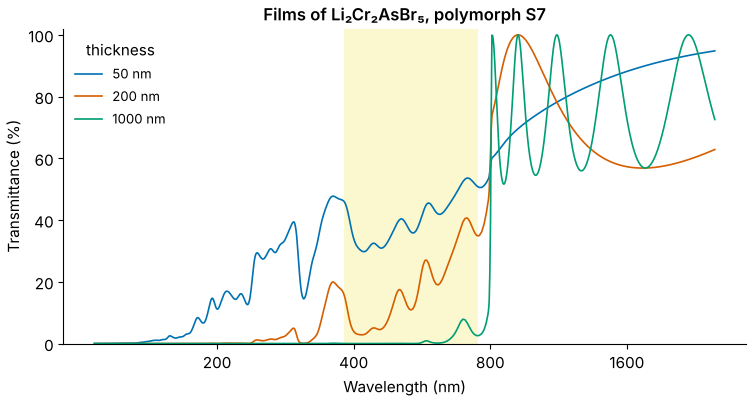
The transmittance of free-standing films of fine grains, with their interference fringes, moved up by 0.72 eV to HSE06's gap. Yellow marks the visible range.

#### Refractive index

Under the gap the principal indices are the roots of the tensor's eigenvalues, and the birefringence is the greatest less the least. The lattice's part, which lowers the index in the infrared, is left out.

| Wavelength (nm) | Least | Middle | Greatest | Mean | Birefringence |
| --- | --- | --- | --- | --- | --- |
| 1064 | 2.057 | 2.314 | 2.378 | 2.250 | 0.322 |
| 1550 | 2.032 | 2.267 | 2.306 | 2.202 | 0.275 |
| 2500 | 2.021 | 2.248 | 2.277 | 2.182 | 0.256 |
| 5000 | 2.016 | 2.239 | 2.264 | 2.173 | 0.248 |

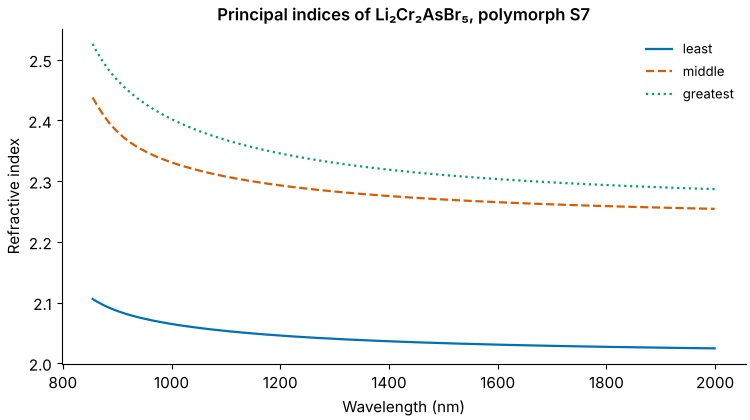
The three principal refractive indices where the crystal doesn't absorb by direct transitions, moved up by 0.72 eV to HSE06's gap. The lattice's part is left out.

Up to 1.16 eV the mean permittivity fits Sellmeier's form n² = 3.8146 + 0.9094 λ²/(λ² − 0.31800), with λ in µm, and misses by 4.3e-04 as a root mean square. From it come the group index, n − λ dn/dλ, and the dispersion of the group velocity, λ³/(2πc²) d²n/dλ². The lattice's part, which turns the dispersion negative in the infrared, is left out.

| Wavelength (nm) | Index | Group index | Dispersion (fs²/mm) |
| --- | --- | --- | --- |
| 1550 | 2.205 | 2.278 | 712 |
| 2500 | 2.185 | 2.208 | 333 |

#### As a solar absorber

A film of thickness d with a mirror behind it absorbs the share 1 − exp(−2αd) of each energy in the standard spectrum AM1.5G (ASTM G173, 1000 W/m²), which gives its short-circuit current J. Its dark current is taken as the emission of a perfect absorber with its gap of 1.5325 eV, without spin–orbit coupling, at 300 K: J₀ = 2πq (kT)³ (x² + 2x + 2) exp(−x)/(h³c²) = 1.79e-20 mA/cm², with q the electron's charge and x the gap over kT. So a weak edge lowers the current, and isn't allowed to raise the open-circuit voltage, V = kT ln(J/J₀ + 1)/q. The efficiency is the greatest power on the diode's curve, J × V × the fill factor, over the sunlight's. All the sunlight above the gap would give 27.9 mA/cm² and 31.7%, which is Shockley and Queisser's limit. Defects, reflection and transport are left out.

| Thickness (nm) | J (mA/cm²) | Share of the light above the gap (%) | V (V) | Fill factor | Efficiency (%) |
| --- | --- | --- | --- | --- | --- |
| 50 | 11.72 | 42 | 1.239 | 0.900 | 13.1 |
| 100 | 17.40 | 62 | 1.249 | 0.901 | 19.6 |
| 200 | 22.56 | 81 | 1.256 | 0.901 | 25.5 |
| 500 | 26.42 | 95 | 1.260 | 0.901 | 30.0 |
| 1000 | 27.18 | 97 | 1.261 | 0.901 | 30.9 |
| 2000 | 27.26 | 98 | 1.261 | 0.901 | 31.0 |
| 5000 | 27.26 | 98 | 1.261 | 0.901 | 31.0 |

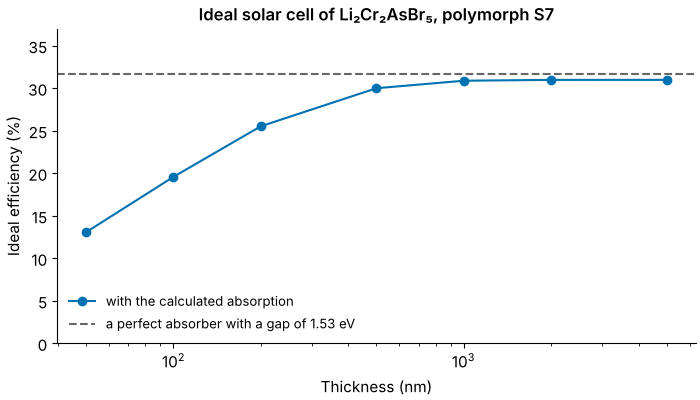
An ideal solar cell's efficiency against the film's thickness, with two passes of the light and a perfect absorber's dark current.

#### Error bars

Each value was found again from the coarser mesh's spectrum, and with the gap raised by its own error bar. Its error bar is the root of the sum of the two changes' squares. That covers the sampling of the Brillouin zone alone. The last column has each value with r²SCAN+rVV10+U's own gap, and so shows how much it hangs on the functional. Neither covers excitons, local fields or the lattice's motion.

|  | Finer mesh | Coarser mesh | Gap raised by its error bar | ± | Shifted by 0.51 eV | With no shift |
| --- | --- | --- | --- | --- | --- | --- |
| Mean electronic permittivity after the shift | 4.723 | 4.724 | 4.708 | 0.015 | 4.880 | 5.361 |
| Least principal permittivity | 4.058 | 4.071 | 4.048 | 0.016 | 4.159 | 4.450 |
| Greatest principal permittivity | 5.110 | 5.113 | 5.090 | 0.020 | 5.312 | 5.963 |
| Mean index at 1064 nm | 2.2498 | 2.2555 | 2.2436 | 0.0084 | 2.3302 | – |
| Birefringence at 1064 nm without local fields | 0.3216 | 0.3181 | 0.3168 | 0.0059 | 0.3862 | – |
| Energy at which absorption first reaches 1 per µm (eV) | 1.551 | 1.550 | 1.572 | 0.021 | 1.339 | 0.844 |
| Absorption 0.5 eV above the least direct gap (1/µm) | 5.97 | 3.59 | 6.03 | 2.37 | 5.31 | 3.77 |
| Absorption 1 eV above the least direct gap (1/µm) | 9.27 | 5.93 | 9.36 | 3.34 | 8.46 | 6.51 |
| Ideal solar efficiency of a 500 nm film (%) | 30.00 | 28.94 | 29.68 | 1.10 | 31.80 | 24.08 |
| Ideal solar efficiency of a 2 µm film (%) | 30.98 | 30.91 | 30.61 | 0.37 | 33.09 | 25.67 |
| Solar limit of a perfect absorber with the same gap (%) | 31.71 | 31.71 | 31.35 | 0.35 | 33.43 | 26.15 |
| Reflectance at 589 nm (%) | 15.95 | 18.17 | 16.02 | 2.22 | 18.54 | 17.14 |

The error bar of HSE06's gaps is the 0.0221 eV between its two meshes, and covers the mesh alone.

#### Limits

The shift rests on HSE06. Another hybrid can give another gap, which the error bars don't cover.

Local fields differ between the axes, so they can change the birefringence by far more than its error bar here. A self-consistent response to a field includes them, and this spectrum doesn't.

Gaussians at a few k-points give the absorption just above the edge as separate bumps, and what they spill under the least direct gap is cut from ε₂ but kept in ε₁. So the onset and any thin film's efficiency are rough.

Transitions within an open shell (d–d or f–f), which are weak but can set a crystal's colour, aren't described by independent electrons. Nor are the multiplets and the pull of a hole left in such a shell, so an edge that starts on one is rough.



Further known sources of error: the limited number of empty bands.

## Carrier masses of Li2Cr2AsBr5 (S7)

The bands are VASP's, in r²SCAN, with a Hubbard U where the polymorph has one.

The values are those of state S7, which stands for the polymorph.

### The bands

The cell, in Å, is the one relaxed in r²SCAN+rVV10, with 20 atoms. Tensors below are in its Cartesian frame, directions in square brackets are the nearest short multiples of its vectors, within 8°, and k-points are fractions of its reciprocal vectors.

```
    0.0000    -3.6569     0.0000
   -7.4765     0.0000    -0.0047
    2.4000     0.0000   -17.6853
```

The density was found in r²SCAN+U without spin–orbit coupling, in VASP, with plane waves to 500 eV on a 7×4×2 mesh. rVV10, which serves the forces, is left out. U − J is 2.1 eV on Cr d, as fixed by matching HSE06's moment in this compound. The moments were started parallel, as in the lowest of the calculated orders that fit this cell, and the cell ended with 16.0 μB. That state is kept at every temperature. That parts the two spins' edges by 631 meV for holes and 0 meV for electrons. Once heat disorders the moments both spins would count alike, which can double a band's effective density of states and add up to (k/e) ln 2 to the size of its Seebeck coefficient.

VASP printed these iterations, with the energy, its change and the residuals:

```
       N       E                     dE             d eps       ncg     rms          rms(c)
DAV:   1     0.325714215929E+04    0.32571E+04   -0.63360E+04 16206   0.354E+03
DAV:   2     0.569700462373E+03   -0.26874E+04   -0.25071E+04 15728   0.149E+03
DAV:   3    -0.171108794098E+03   -0.74081E+03   -0.69836E+03 19040   0.560E+02
DAV:   4    -0.295827357951E+03   -0.12472E+03   -0.11985E+03 19530   0.271E+02
DAV:   5    -0.309509721199E+03   -0.13682E+02   -0.12996E+02 20464   0.880E+01
DAV:   6    -0.311205553402E+03   -0.16958E+01   -0.15827E+01 19672   0.252E+01    0.446E+01
DAV:   7    -0.260285099215E+03    0.50920E+02   -0.83219E+01 18232   0.907E+01    0.185E+01
DAV:   8    -0.263724630695E+03   -0.34395E+01   -0.12968E+01 19200   0.261E+01    0.138E+01
DAV:   9    -0.264632528546E+03   -0.90790E+00   -0.30422E+00 18928   0.166E+01    0.795E+00
DAV:  10    -0.264491972126E+03    0.14056E+00   -0.16382E+00 18264   0.111E+01    0.422E+00
DAV:  11    -0.264560678494E+03   -0.68706E-01   -0.50946E-01 19640   0.668E+00    0.155E+00
DAV:  12    -0.264582093861E+03   -0.21415E-01   -0.13778E-01 19584   0.322E+00    0.752E-01
DAV:  13    -0.264560327676E+03    0.21766E-01   -0.36183E-02 19368   0.173E+00    0.394E-01
DAV:  14    -0.264547090875E+03    0.13237E-01   -0.27913E-02 19112   0.110E+00    0.274E-01
DAV:  15    -0.264536536567E+03    0.10554E-01   -0.71948E-03 19720   0.115E+00    0.182E-01
DAV:  16    -0.264526379738E+03    0.10157E-01   -0.15220E-02 19152   0.192E+00    0.173E-01
DAV:  17    -0.264526698538E+03   -0.31880E-03   -0.22685E-02 16704   0.740E-01    0.987E-02
DAV:  18    -0.264527077578E+03   -0.37904E-03   -0.41355E-03 16848   0.382E-01    0.752E-02
DAV:  19    -0.264527045127E+03    0.32450E-04   -0.21824E-04 12312   0.176E-01    0.523E-02
DAV:  20    -0.264527083769E+03   -0.38642E-04   -0.31736E-04 13552   0.144E-01    0.223E-02
DAV:  21    -0.264527094208E+03   -0.10438E-04   -0.46122E-05  8640   0.120E-01    0.122E-02
DAV:  22    -0.264527094506E+03   -0.29781E-06   -0.57825E-05  8896   0.757E-02    0.793E-03
DAV:  23    -0.264527096729E+03   -0.22230E-05   -0.24810E-05  8232   0.852E-02
   1 F= -.26452710E+03 E0= -.26452710E+03  d E =-.441872E-37  mag=    15.9999
```

Transport needs the bands' slopes within a few kT of each edge, which a uniform mesh smooths over where a valley is narrow. So the levels were found on a 12×6×4 mesh, and its spacing was then halved, up to three times, wherever a band bends sharply near an edge. That gave 350 distinct k-points, 98 of them on the uniform mesh. 10 valence and 6 conduction levels come within 1.2 eV of the edges, and BoltzTraP2 fitted each by a Fourier series that reaches 131 Å in real space. The density, the levels and the fit took 5008 s on 16 CPUs (AMD EPYC).

These are the levels in eV that VASP returned at the 160 k-points that come nearest to either edge, with the nearest first. V1 is the highest valence level and C1 the lowest conduction level.

| k | V3 | V2 | V1 | C1 | C2 | C3 |
| --- | --- | --- | --- | --- | --- | --- |
| (0.167, 0.333, 0) | 1.4634 | 1.5234 | 1.8800 | 2.7199 | 3.2039 | 3.6185 |
| (0.167, 0.25, 0) | 1.4413 | 1.5355 | 1.8798 | 2.7120 | 3.2020 | 3.7099 |
| (0.167, 0.25, 0.125) | 1.4608 | 1.5292 | 1.8773 | 2.7118 | 3.2020 | 3.7101 |
| (0.125, 0.25, 0) | 1.4501 | 1.5446 | 1.8765 | 2.7896 | 3.4501 | 3.6732 |
| (0.292, 0, 0.5) | 1.4714 | 1.6225 | 1.7073 | 2.7042 | 2.8969 | 3.6827 |
| (0.167, 0, 0) | 1.4047 | 1.5871 | 1.8626 | 2.7044 | 3.1925 | 3.8518 |
| (0.292, 0, 0.375) | 1.4688 | 1.6030 | 1.7248 | 2.7044 | 2.8973 | 3.6824 |
| (0.167, 0, 0.125) | 1.4344 | 1.5926 | 1.8548 | 2.7045 | 3.1925 | 3.8518 |
| (0.167, 0.167, 0) | 1.4251 | 1.5587 | 1.8736 | 2.7069 | 3.1983 | 3.7877 |
| (0.167, 0.083, −0.125) | 1.4223 | 1.5930 | 1.8560 | 2.7046 | 3.1943 | 3.8367 |
| (0.167, 0.083, −0.25) | 1.4534 | 1.6178 | 1.8327 | 2.7047 | 3.1943 | 3.8370 |
| (0.167, 0, 0.25) | 1.4692 | 1.6113 | 1.8331 | 2.7048 | 3.1925 | 3.8516 |
| (0.167, 0.083, 0) | 1.4111 | 1.5791 | 1.8660 | 2.7048 | 3.1943 | 3.8361 |
| (0.167, 0.083, −0.375) | 1.4755 | 1.6466 | 1.8042 | 2.7049 | 3.1943 | 3.8367 |
| (0.292, 0, 0.25) | 1.4597 | 1.5714 | 1.7529 | 2.7049 | 2.8983 | 3.6817 |
| (0.167, 0, 0.375) | 1.4894 | 1.6405 | 1.8045 | 2.7050 | 3.1925 | 3.8514 |
| (0.167, 0, 0.5) | 1.4953 | 1.6578 | 1.7884 | 2.7051 | 3.1925 | 3.8513 |
| (0.167, 0.083, 0.125) | 1.4480 | 1.5776 | 1.8602 | 2.7051 | 3.1943 | 3.8355 |
| (0.125, 0.25, 0.125) | 1.4783 | 1.5387 | 1.8729 | 2.7896 | 3.4501 | 3.6733 |
| (0.167, 0.083, 0.25) | 1.4788 | 1.5942 | 1.8402 | 2.7053 | 3.1943 | 3.8353 |
| (0.167, 0.083, 0.5) | 1.4875 | 1.6553 | 1.7926 | 2.7053 | 3.1942 | 3.8362 |
| (0.167, 0.083, 0.375) | 1.4901 | 1.6285 | 1.8121 | 2.7054 | 3.1942 | 3.8356 |
| (0.292, 0, 0.125) | 1.4438 | 1.5500 | 1.7732 | 2.7054 | 2.8992 | 3.6810 |
| (0.292, 0, 0) | 1.4334 | 1.5432 | 1.7804 | 2.7055 | 2.8996 | 3.6807 |
| (0.208, 0.167, 0.375) | 1.4568 | 1.6043 | 1.8148 | 2.7065 | 2.9643 | 3.7841 |
| (0.208, 0.167, 0.25) | 1.4595 | 1.5615 | 1.8425 | 2.7066 | 2.9645 | 3.7833 |
| (0.208, 0.167, 0.5) | 1.4491 | 1.6402 | 1.7909 | 2.7066 | 2.9642 | 3.7848 |
| (0.167, 0.167, −0.25) | 1.4345 | 1.6151 | 1.8362 | 2.7067 | 3.1983 | 3.7891 |
| (0.167, 0.167, −0.375) | 1.4522 | 1.6469 | 1.8078 | 2.7067 | 3.1982 | 3.7894 |
| (0.167, 0.167, −0.125) | 1.4136 | 1.5819 | 1.8614 | 2.7067 | 3.1983 | 3.7884 |
| (0.208, 0.167, 0.125) | 1.4463 | 1.5391 | 1.8601 | 2.7067 | 2.9646 | 3.7830 |
| (0.208, 0.167, −0.375) | 1.4392 | 1.6403 | 1.7951 | 2.7067 | 2.9643 | 3.7852 |
| (0.167, 0.167, 0.5) | 1.4654 | 1.6509 | 1.8003 | 2.7068 | 3.1982 | 3.7891 |
| (0.208, 0.167, −0.25) | 1.4266 | 1.6093 | 1.8227 | 2.7068 | 2.9645 | 3.7849 |
| (0.208, 0.167, 0) | 1.4174 | 1.5471 | 1.8625 | 2.7069 | 2.9647 | 3.7833 |
| (0.208, 0.167, −0.125) | 1.4115 | 1.5736 | 1.8489 | 2.7069 | 2.9646 | 3.7841 |
| (0.167, 0.167, 0.125) | 1.4589 | 1.5521 | 1.8697 | 2.7070 | 3.1983 | 3.7874 |
| (0.167, 0.167, 0.375) | 1.4744 | 1.6171 | 1.8227 | 2.7070 | 3.1982 | 3.7883 |
| (0.167, 0.167, 0.25) | 1.4762 | 1.5742 | 1.8509 | 2.7071 | 3.1983 | 3.7876 |
| (0.167, 0.5, 0) | 1.4911 | 1.5347 | 1.8710 | 2.7310 | 3.2046 | 3.5125 |
| (0.208, 0.083, −0.125) | 1.4206 | 1.5872 | 1.8428 | 2.7072 | 2.9518 | 3.8063 |
| (0.208, 0.083, 0) | 1.4096 | 1.5709 | 1.8540 | 2.7073 | 2.9519 | 3.8059 |
| (0.208, 0.083, −0.25) | 1.4453 | 1.6149 | 1.8179 | 2.7073 | 2.9516 | 3.8066 |
| (0.208, 0.083, 0.125) | 1.4403 | 1.5687 | 1.8491 | 2.7075 | 2.9518 | 3.8054 |
| (0.208, 0.083, −0.375) | 1.4628 | 1.6453 | 1.7881 | 2.7075 | 2.9514 | 3.8065 |
| (0.208, 0.083, 0.25) | 1.4662 | 1.5865 | 1.8292 | 2.7077 | 2.9516 | 3.8053 |
| (0.208, 0.083, 0.5) | 1.4727 | 1.6521 | 1.7779 | 2.7077 | 2.9513 | 3.8061 |
| (0.208, 0.083, 0.375) | 1.4752 | 1.6222 | 1.8002 | 2.7078 | 2.9514 | 3.8056 |
| (0.208, 0, 0) | 1.4062 | 1.5807 | 1.8502 | 2.7080 | 2.9468 | 3.8117 |
| (0.208, 0, 0.125) | 1.4304 | 1.5872 | 1.8421 | 2.7081 | 2.9467 | 3.8117 |
| (0.208, 0.25, 0.25) | 1.4366 | 1.5475 | 1.8518 | 2.7082 | 2.9796 | 3.7396 |
| (0.208, 0.25, 0.375) | 1.4248 | 1.5943 | 1.8239 | 2.7083 | 2.9795 | 3.7406 |
| (0.208, 0, 0.25) | 1.4594 | 1.6080 | 1.8193 | 2.7084 | 2.9465 | 3.8116 |
| (0.208, 0.25, 0.125) | 1.4447 | 1.5158 | 1.8687 | 2.7085 | 2.9797 | 3.7389 |
| (0.208, 0.25, 0) | 1.4309 | 1.5246 | 1.8696 | 2.7091 | 2.9797 | 3.7388 |
| (0.208, 0, 0.375) | 1.4761 | 1.6396 | 1.7888 | 2.7087 | 2.9462 | 3.8115 |
| (0.208, 0, 0.5) | 1.4811 | 1.6586 | 1.7709 | 2.7089 | 2.9461 | 3.8115 |
| (0.208, 0.25, 0.5) | 1.4170 | 1.6323 | 1.7983 | 2.7089 | 2.9794 | 3.7412 |
| (0.208, 0.25, −0.375) | 1.4124 | 1.6344 | 1.7997 | 2.7095 | 2.9795 | 3.7411 |
| (0.208, 0.25, −0.125) | 1.4133 | 1.5595 | 1.8542 | 2.7097 | 2.9797 | 3.7394 |
| (0.208, 0.25, −0.25) | 1.4101 | 1.6015 | 1.8266 | 2.7098 | 2.9796 | 3.7404 |
| (0.083, 0.333, 0) | 1.4742 | 1.5312 | 1.8676 | 2.9352 | 3.4019 | 3.4947 |
| (0.125, 0.167, 0) | 1.4339 | 1.5673 | 1.8676 | 2.7891 | 3.4607 | 3.7187 |
| (0.292, 0.083, 0.5) | 1.4629 | 1.6103 | 1.7206 | 2.7108 | 2.8912 | 3.6953 |
| (0.292, 0.083, −0.375) | 1.4585 | 1.6083 | 1.7240 | 2.7109 | 2.8922 | 3.6951 |
| (0.292, 0.083, 0.375) | 1.4641 | 1.5794 | 1.7445 | 2.7110 | 2.8908 | 3.6950 |
| (0.292, 0.083, −0.25) | 1.4507 | 1.5790 | 1.7501 | 2.7113 | 2.8932 | 3.6945 |
| (0.292, 0.083, 0.25) | 1.4594 | 1.5455 | 1.7702 | 2.7114 | 2.8913 | 3.6944 |
| (0.167, 0.25, 0.25) | 1.4569 | 1.5629 | 1.8583 | 2.7117 | 3.2019 | 3.7107 |
| (0.167, 0.25, 0.375) | 1.4455 | 1.6113 | 1.8284 | 2.7118 | 3.2019 | 3.7115 |
| (0.292, 0.083, −0.125) | 1.4396 | 1.5496 | 1.7743 | 2.7118 | 2.8938 | 3.6938 |
| (0.292, 0.083, 0.125) | 1.4448 | 1.5285 | 1.7857 | 2.7119 | 2.8924 | 3.6938 |
| (0.167, 0.25, 0.5) | 1.4346 | 1.6487 | 1.8025 | 2.7120 | 3.2019 | 3.7118 |
| (0.292, 0.083, 0) | 1.4333 | 1.5315 | 1.7871 | 2.7120 | 2.8934 | 3.6936 |
| (0.167, 0.25, −0.375) | 1.4246 | 1.6456 | 1.8076 | 2.7122 | 3.2019 | 3.7116 |
| (0.167, 0.25, −0.125) | 1.4163 | 1.5675 | 1.8654 | 2.7122 | 3.2020 | 3.7103 |
| (0.167, 0.25, −0.25) | 1.4149 | 1.6091 | 1.8375 | 2.7123 | 3.2019 | 3.7110 |
| (0.125, 0.167, 0.125) | 1.4726 | 1.5614 | 1.8635 | 2.7892 | 3.4606 | 3.7185 |
| (0.125, 0.25, −0.125) | 1.4272 | 1.5716 | 1.8628 | 2.7897 | 3.4501 | 3.6735 |
| (0.167, 0.333, 0.25) | 1.4513 | 1.5602 | 1.8562 | 2.7194 | 3.2039 | 3.6194 |
| (0.083, 0.5, 0) | 1.4581 | 1.5214 | 1.8576 | 2.9358 | 3.3498 | 3.4477 |
| (0.167, 0.333, 0.5) | 1.4358 | 1.6503 | 1.7924 | 2.7206 | 3.2038 | 3.6200 |
| (0.125, 0.083, 0) | 1.4185 | 1.5848 | 1.8572 | 2.7906 | 3.4685 | 3.6920 |
| (0.167, 0.333, −0.25) | 1.4412 | 1.6042 | 1.8329 | 2.7210 | 3.2039 | 3.6190 |
| (0.042, 0.333, 0) | 1.4965 | 1.5377 | 1.8564 | 3.0883 | 3.1213 | 3.4442 |
| (0.125, 0.167, −0.125) | 1.4271 | 1.5857 | 1.8563 | 2.7889 | 3.4607 | 3.7184 |
| (0.125, 0.25, 0.25) | 1.4825 | 1.5711 | 1.8527 | 2.7896 | 3.4500 | 3.6737 |
| (0.125, 0, 0) | 1.4115 | 1.5912 | 1.8525 | 2.7915 | 3.4712 | 3.6824 |
| (0.125, 0.083, 0.125) | 1.4586 | 1.5832 | 1.8518 | 2.7906 | 3.4685 | 3.6915 |
| (0, 0.333, 0) | 1.5044 | 1.5440 | 1.8515 | 2.9615 | 3.2446 | 3.4094 |
| (0.042, 0.25, 0) | 1.4802 | 1.5660 | 1.8515 | 3.0434 | 3.1455 | 3.5905 |
| (0.083, 0.167, 0) | 1.4467 | 1.5772 | 1.8509 | 2.9531 | 3.3214 | 3.7129 |
| (0.042, 0.417, 0) | 1.4982 | 1.5209 | 1.8504 | 3.1084 | 3.1230 | 3.3377 |
| (0.25, 0.333, 0) | 1.4392 | 1.5231 | 1.8502 | 2.7664 | 2.8403 | 3.7176 |
| (0.292, 0.167, 0.5) | 1.4384 | 1.5929 | 1.7432 | 2.7280 | 2.8784 | 3.7235 |
| (0.292, 0.167, −0.375) | 1.4355 | 1.5990 | 1.7398 | 2.7281 | 2.8797 | 3.7236 |
| (0.042, 0.333, 0.125) | 1.5215 | 1.5356 | 1.8500 | 3.0887 | 3.1215 | 3.4444 |
| (0.292, 0.167, 0.375) | 1.4413 | 1.5589 | 1.7672 | 2.7282 | 2.8774 | 3.7232 |
| (0.292, 0.167, −0.25) | 1.4323 | 1.5728 | 1.7612 | 2.7284 | 2.8806 | 3.7233 |
| (0.292, 0.167, 0.25) | 1.4429 | 1.5209 | 1.7906 | 2.7286 | 2.8773 | 3.7228 |
| (0.292, 0.167, −0.125) | 1.4288 | 1.5373 | 1.7860 | 2.7288 | 2.8805 | 3.7230 |
| (0.292, 0.167, 0.125) | 1.4380 | 1.5000 | 1.8033 | 2.7289 | 2.8782 | 3.7226 |
| (0.292, 0.167, 0) | 1.4288 | 1.5088 | 1.8016 | 2.7290 | 2.8795 | 3.7227 |
| (0.125, 0.083, −0.125) | 1.4327 | 1.5951 | 1.8482 | 2.7903 | 3.4685 | 3.6915 |
| (0.042, 0.25, 0.125) | 1.5117 | 1.5630 | 1.8472 | 3.0434 | 3.1456 | 3.5906 |
| (0, 0.25, 0) | 1.4864 | 1.5735 | 1.8462 | 2.9151 | 3.2837 | 3.5504 |
| (0.167, 0.5, 0.25) | 1.5007 | 1.5818 | 1.8293 | 2.7322 | 3.2046 | 3.5129 |
| (0.042, 0.5, 0) | 1.4907 | 1.5209 | 1.8457 | 3.1057 | 3.1361 | 3.2978 |
| (0.125, 0, 0.125) | 1.4440 | 1.5950 | 1.8456 | 2.7913 | 3.4713 | 3.6818 |
| (0, 0.417, 0) | 1.5163 | 1.5176 | 1.8452 | 2.9971 | 3.2165 | 3.3129 |
| (0.125, 0.167, 0.25) | 1.4986 | 1.5792 | 1.8448 | 2.7891 | 3.4607 | 3.7178 |
| (0.167, 0.5, 0.5) | 1.5031 | 1.6628 | 1.7567 | 2.7335 | 3.2045 | 3.5133 |
| (0.25, 0.5, 0) | 1.4533 | 1.5661 | 1.8446 | 2.7703 | 2.8570 | 3.6619 |
| (0, 0.333, 0.125) | 1.5280 | 1.5439 | 1.8446 | 2.9618 | 3.2446 | 3.4096 |
| (0.042, 0.333, −0.125) | 1.4979 | 1.5511 | 1.8424 | 3.0879 | 3.1213 | 3.4443 |
| (0.333, 0, 0.5) | 1.4697 | 1.5860 | 1.6753 | 2.7358 | 3.0312 | 3.6171 |
| (0.333, 0, 0.375) | 1.4692 | 1.5687 | 1.6896 | 2.7360 | 3.0318 | 3.6166 |
| (0, 0.25, 0.125) | 1.5143 | 1.5734 | 1.8418 | 2.9152 | 3.2836 | 3.5506 |
| (0.333, 0, 0.25) | 1.4666 | 1.5376 | 1.7136 | 2.7364 | 3.0334 | 3.6153 |
| (0.042, 0.417, 0.125) | 1.5014 | 1.5348 | 1.8414 | 3.1085 | 3.1233 | 3.3379 |
| (0.333, 0, 0.125) | 1.4603 | 1.5144 | 1.7313 | 2.7368 | 3.0349 | 3.6139 |
| (0.333, 0, 0) | 1.4555 | 1.5070 | 1.7376 | 2.7370 | 3.0355 | 3.6133 |
| (0, 0.5, 0) | 1.5066 | 1.5204 | 1.8401 | 3.0106 | 3.2063 | 3.2790 |
| (0.042, 0.25, −0.125) | 1.4914 | 1.5729 | 1.8384 | 3.0428 | 3.1454 | 3.5906 |
| (0, 0.333, −0.125) | 1.5203 | 1.5440 | 1.8378 | 2.9610 | 3.2446 | 3.4094 |
| (0.333, 0.083, 0.5) | 1.4605 | 1.5767 | 1.6883 | 2.7406 | 3.0238 | 3.6364 |
| (0.333, 0.083, −0.375) | 1.4593 | 1.5744 | 1.6897 | 2.7407 | 3.0254 | 3.6357 |
| (0.333, 0.083, 0.375) | 1.4615 | 1.5500 | 1.7093 | 2.7408 | 3.0232 | 3.6362 |
| (0.083, 0.333, 0.25) | 1.4888 | 1.5746 | 1.8373 | 2.9355 | 3.4022 | 3.4952 |
| (0.333, 0.083, −0.25) | 1.4576 | 1.5463 | 1.7113 | 2.7410 | 3.0270 | 3.6345 |
| (0.042, 0.417, −0.125) | 1.4926 | 1.5385 | 1.8370 | 3.1084 | 3.1228 | 3.3379 |
| (0.333, 0.083, 0.25) | 1.4617 | 1.5175 | 1.7314 | 2.7412 | 3.0239 | 3.6352 |
| (0.333, 0.083, −0.125) | 1.4549 | 1.5164 | 1.7326 | 2.7414 | 3.0277 | 3.6335 |
| (0.25, 0.167, 0) | 1.4168 | 1.5305 | 1.8367 | 2.7722 | 2.8001 | 3.7626 |
| (0.333, 0.083, 0.125) | 1.4583 | 1.4971 | 1.7443 | 2.7415 | 3.0255 | 3.6340 |
| (0.333, 0.083, 0) | 1.4537 | 1.4980 | 1.7447 | 2.7416 | 3.0271 | 3.6333 |
| (0, 0.417, 0.125) | 1.5176 | 1.5343 | 1.8357 | 2.9975 | 3.2165 | 3.3131 |
| (0.125, 0.25, −0.25) | 1.4370 | 1.6103 | 1.8349 | 2.7897 | 3.4501 | 3.6740 |
| (0.25, 0.333, 0.25) | 1.4493 | 1.5345 | 1.8348 | 2.7655 | 2.8402 | 3.7174 |
| (0.042, 0.167, 0) | 1.4606 | 1.5904 | 1.8345 | 3.0010 | 3.1734 | 3.7405 |
| (0.042, 0.5, 0.125) | 1.4886 | 1.5357 | 1.8342 | 3.1057 | 3.1362 | 3.2981 |
| (0.125, 0.083, 0.25) | 1.4969 | 1.5954 | 1.8333 | 2.7904 | 3.4685 | 3.6903 |
| (0, 0.25, −0.125) | 1.5060 | 1.5735 | 1.8331 | 2.9145 | 3.2837 | 3.5501 |
| (0.125, 0.167, −0.25) | 1.4545 | 1.6141 | 1.8322 | 2.7887 | 3.4607 | 3.7176 |
| (0, 0.417, −0.125) | 1.5176 | 1.5282 | 1.8321 | 2.9969 | 3.2165 | 3.3131 |
| (0.042, 0.167, 0.125) | 1.4950 | 1.5886 | 1.8314 | 3.0006 | 3.1734 | 3.7403 |
| (0.083, 0.167, 0.25) | 1.5258 | 1.5806 | 1.8293 | 2.9528 | 3.3199 | 3.7130 |
| (0.083, 0, 0) | 1.4250 | 1.5987 | 1.8290 | 2.9674 | 3.2845 | 3.7349 |
| (0, 0.5, 0.125) | 1.5066 | 1.5331 | 1.8286 | 3.0107 | 3.2063 | 3.2792 |
| (0.292, 0.25, 0.5) | 1.4094 | 1.5875 | 1.7596 | 2.7500 | 2.8669 | 3.7317 |
| (0.292, 0.25, −0.375) | 1.4094 | 1.5955 | 1.7550 | 2.7501 | 2.8681 | 3.7321 |
| (0.292, 0.25, 0.375) | 1.4095 | 1.5538 | 1.7825 | 2.7502 | 2.8656 | 3.7317 |
| (0.292, 0.25, −0.25) | 1.4095 | 1.5719 | 1.7741 | 2.7502 | 2.8685 | 3.7325 |
| (0, 0.167, 0) | 1.4661 | 1.5976 | 1.8279 | 2.8714 | 3.3234 | 3.7038 |
| (0.292, 0.25, 0.25) | 1.4100 | 1.5160 | 1.8050 | 2.7504 | 2.8649 | 3.7320 |
| (0.292, 0.25, −0.125) | 1.4097 | 1.5356 | 1.7984 | 2.7505 | 2.8679 | 3.7329 |
| (0.292, 0.25, 0.125) | 1.4115 | 1.4935 | 1.8169 | 2.7506 | 2.8653 | 3.7325 |
| (0.292, 0.25, 0) | 1.4102 | 1.5037 | 1.8145 | 2.7507 | 2.8666 | 3.7329 |
| (0.125, 0.083, −0.25) | 1.4711 | 1.6145 | 1.8270 | 2.7901 | 3.4686 | 3.6902 |
| (0.125, 0, 0.25) | 1.4858 | 1.6087 | 1.8263 | 2.7911 | 3.4714 | 3.6804 |

BoltzTraP2 returned 1.8825 eV for the valence band's top and 2.6957 eV for the conduction band's bottom. Their difference is a gap of 0.813 eV, against 0.375 eV in the run that relaxed the cell, which had rVV10 and other settings, and no Hubbard term. The gap is left as it is, with no hybrid's correction.

A series can swing between its points, so 32 further k-points beside the edges were calculated and kept out of the fit:

| k | V1 calculated | V1 fitted | C1 calculated | C1 fitted |
| --- | --- | --- | --- | --- |
| (0.086, 0.322, −0.011) | 1.8680 | 1.8680 | 2.9258 | 2.9258 |
| (0.07, 0.325, 0.028) | 1.8645 | 1.8645 | 2.9919 | 2.9904 |
| (0.075, 0.365, −0.071) | 1.8580 | 1.8584 | 2.9675 | 2.9670 |
| (0.049, 0.392, 0.057) | 1.8536 | 1.8538 | 3.0785 | 3.0778 |
| (0.169, −0.012, −0.011) | 1.8625 | 1.8626 | 2.7022 | 2.7023 |
| (0.154, −0.009, 0.028) | 1.8613 | 1.8613 | 2.7216 | 2.7213 |
| (0.159, 0.032, −0.071) | 1.8599 | 1.8599 | 2.7139 | 2.7138 |
| (0.133, 0.059, 0.057) | 1.8571 | 1.8571 | 2.7684 | 2.7683 |
| (0.169, −0.012, 0.239) | 1.8347 | 1.8347 | 2.7026 | 2.7026 |
| (0.154, −0.009, 0.278) | 1.8266 | 1.8266 | 2.7217 | 2.7215 |
| (0.159, 0.032, 0.179) | 1.8484 | 1.8484 | 2.7142 | 2.7141 |
| (0.133, 0.059, 0.307) | 1.8214 | 1.8214 | 2.7682 | 2.7681 |
| (0.169, −0.012, 0.489) | 1.7881 | 1.7881 | 2.7030 | 2.7030 |
| (0.154, −0.009, −0.472) | 1.7911 | 1.7911 | 2.7219 | 2.7216 |
| (0.159, 0.032, 0.429) | 1.7969 | 1.7968 | 2.7145 | 2.7143 |
| (0.133, 0.059, −0.443) | 1.7923 | 1.7925 | 2.7679 | 2.7677 |
| (0.169, 0.155, −0.011) | 1.8719 | 1.8719 | 2.7043 | 2.7043 |
| (0.154, 0.158, 0.028) | 1.8730 | 1.8730 | 2.7232 | 2.7230 |
| (0.159, 0.199, −0.071) | 1.8713 | 1.8713 | 2.7176 | 2.7174 |
| (0.133, 0.226, 0.057) | 1.8767 | 1.8766 | 2.7688 | 2.7686 |
| (0.169, 0.155, 0.489) | 1.8001 | 1.8001 | 2.7043 | 2.7043 |
| (0.154, 0.158, −0.472) | 1.7985 | 1.7988 | 2.7231 | 2.7228 |
| (0.159, 0.199, 0.429) | 1.8133 | 1.8132 | 2.7175 | 2.7174 |
| (0.133, 0.226, −0.443) | 1.7968 | 1.7971 | 2.7687 | 2.7685 |
| (0.169, 0.322, −0.011) | 1.8796 | 1.8794 | 2.7166 | 2.7166 |
| (0.154, 0.325, 0.028) | 1.8817 | 1.8820 | 2.7344 | 2.7347 |
| (0.159, 0.365, −0.071) | 1.8720 | 1.8718 | 2.7321 | 2.7324 |
| (0.133, 0.392, 0.057) | 1.8752 | 1.8763 | 2.7795 | 2.7805 |
| (0.169, 0.488, −0.011) | 1.8708 | 1.8708 | 2.7288 | 2.7287 |
| (0.154, 0.491, 0.028) | 1.8707 | 1.8713 | 2.7463 | 2.7466 |
| (0.159, −0.468, −0.071) | 1.8694 | 1.8700 | 2.7392 | 2.7394 |
| (0.133, −0.441, 0.057) | 1.8676 | 1.8690 | 2.7830 | 2.7837 |

Over all the bands, weighted by how near each level is to its edge, the root mean square miss is 0.9 meV. The series overshoots the calculated edges by 9 meV at most.

### Valleys and band edges

A valley is a minimum of a band's distance from the gap. Minima with a barrier of under 15 meV between them count as one valley, which is placed at a point of symmetry if it holds one, and its depth is that of its lowest point. These lie within 0.3 eV of their edge. Copies are those that symmetry makes, less any that are joined in that way, and more copies or bands hold more carriers at the same energy. Each band here holds one electron to a cell, since the two spins are counted apart.

| Carriers | k | Depth (eV) | Copies | Bands |
| --- | --- | --- | --- | --- |
| holes | (0.156, 0.292, 0.042) | 0.000 | 2 | 1 |
| holes | (0, 0.5, 0.5) | 0.199 | 1 | 1 |
| electrons | (0.188, 0.062, −0.083) | 0.000 | 2 | 1 |
| electrons | (0.302, 0, 0.5) | 0.007 | 2 | 1 |
| electrons | (0, 0, 0.5) | 0.128 | 1 | 1 |

The highest valence band is 0.31 eV wide among the calculated points, and the lowest conduction band 0.80 eV.

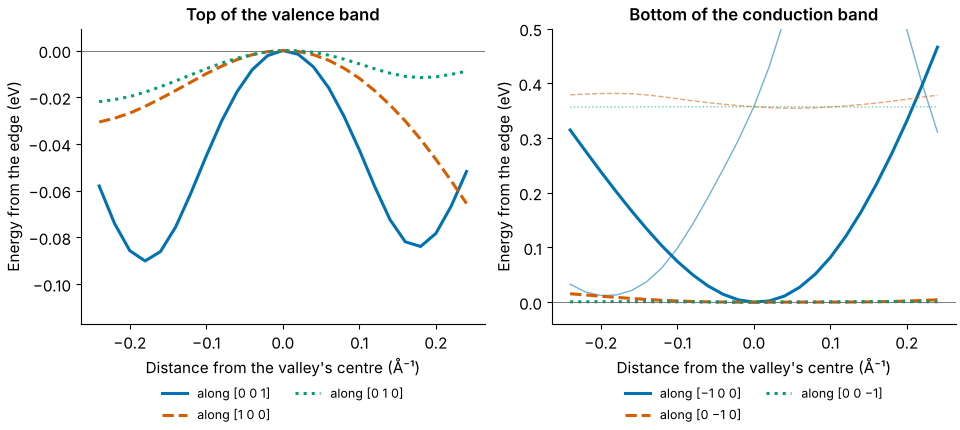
The interpolated bands of Li2Cr2AsBr5 (S7) near each edge, in r²SCAN+U, along the three principal axes of that side's conductivity. Thick lines are the band at the edge, and thin ones any of the next three that come into view. The two panels have their own scales.

The band at the holes' edge, in eV from that edge, through k = (0.156, 0.292, 0.042):

| Distance (Å⁻¹) | Along [0 0 1] | Along [1 0 0] | Along [0 1 0] |
| --- | --- | --- | --- |
| −0.24 | −0.0580 | −0.0306 | −0.0219 |
| −0.22 | −0.0740 | −0.0290 | −0.0210 |
| −0.20 | −0.0857 | −0.0268 | −0.0197 |
| −0.18 | −0.0901 | −0.0239 | −0.0178 |
| −0.16 | −0.0861 | −0.0206 | −0.0155 |
| −0.14 | −0.0755 | −0.0171 | −0.0130 |
| −0.12 | −0.0609 | −0.0135 | −0.0104 |
| −0.10 | −0.0451 | −0.0099 | −0.0078 |
| −0.08 | −0.0302 | −0.0067 | −0.0054 |
| −0.06 | −0.0177 | −0.0039 | −0.0033 |
| −0.04 | −0.0082 | −0.0018 | −0.0017 |
| −0.02 | −0.0022 | −0.0005 | −0.0005 |
| 0.00 | 0.0000 | 0.0000 | 0.0000 |
| 0.02 | −0.0016 | −0.0004 | −0.0001 |
| 0.04 | −0.0070 | −0.0018 | −0.0008 |
| 0.06 | −0.0160 | −0.0042 | −0.0020 |
| 0.08 | −0.0282 | −0.0076 | −0.0037 |
| 0.10 | −0.0426 | −0.0119 | −0.0057 |
| 0.12 | −0.0582 | −0.0172 | −0.0078 |
| 0.14 | −0.0724 | −0.0233 | −0.0097 |
| 0.16 | −0.0819 | −0.0302 | −0.0111 |
| 0.18 | −0.0839 | −0.0380 | −0.0116 |
| 0.20 | −0.0783 | −0.0466 | −0.0113 |
| 0.22 | −0.0666 | −0.0558 | −0.0102 |
| 0.24 | −0.0518 | −0.0655 | −0.0089 |

Its rise is its mean move away from the gap at ±0.04 Å⁻¹, and a parabola has m/mₑ = 3.81 eV Å² × k² over that rise. These masses are the fitted series' at this one point, and the next section's average over all the warm carriers.

| Along | Rise (meV) | Mass (mₑ) |
| --- | --- | --- |
| [0 0 1] | 7.60 | 0.80 |
| [1 0 0] | 1.80 | 3.4 |
| [0 1 0] | 1.25 | 4.9 |

The band at the electrons' edge, in eV from that edge, through k = (0.188, 0.062, −0.083):

| Distance (Å⁻¹) | Along [−1 0 0] | Along [0 −1 0] | Along [0 0 −1] |
| --- | --- | --- | --- |
| −0.24 | 0.3148 | 0.0155 | 0.0007 |
| −0.22 | 0.2764 | 0.0132 | 0.0009 |
| −0.20 | 0.2388 | 0.0110 | 0.0010 |
| −0.18 | 0.2024 | 0.0089 | 0.0011 |
| −0.16 | 0.1673 | 0.0069 | 0.0010 |
| −0.14 | 0.1340 | 0.0051 | 0.0010 |
| −0.12 | 0.1029 | 0.0036 | 0.0008 |
| −0.10 | 0.0748 | 0.0023 | 0.0007 |
| −0.08 | 0.0503 | 0.0014 | 0.0005 |
| −0.06 | 0.0299 | 0.0007 | 0.0004 |
| −0.04 | 0.0144 | 0.0003 | 0.0003 |
| −0.02 | 0.0043 | 0.0001 | 0.0001 |
| 0.00 | 0.0001 | 0.0001 | 0.0001 |
| 0.02 | 0.0023 | 0.0001 | 0.0001 |
| 0.04 | 0.0112 | 0.0002 | 0.0002 |
| 0.06 | 0.0274 | 0.0002 | 0.0003 |
| 0.08 | 0.0509 | 0.0002 | 0.0004 |
| 0.10 | 0.0818 | 0.0003 | 0.0006 |
| 0.12 | 0.1200 | 0.0003 | 0.0008 |
| 0.14 | 0.1647 | 0.0005 | 0.0009 |
| 0.16 | 0.2152 | 0.0008 | 0.0010 |
| 0.18 | 0.2709 | 0.0014 | 0.0011 |
| 0.20 | 0.3315 | 0.0022 | 0.0010 |
| 0.22 | 0.3969 | 0.0032 | 0.0009 |
| 0.24 | 0.4661 | 0.0045 | 0.0008 |

Its rises and masses are found in the same way.

| Along | Rise (meV) | Mass (mₑ) |
| --- | --- | --- |
| [−1 0 0] | 12.70 | 0.48 |
| [0 −1 0] | 0.15 | flat |
| [0 0 −1] | 0.15 | flat |

### Effective masses

The mass that counts for conduction averages over every valley and band that the carriers occupy. With one time τ between collisions, σ = ne²τ/m, so the calculated σ/τ and n give the tensor 1/m without any knowledge of τ.

For holes at 300 K, BoltzTraP2 returned these densities and conductivities, with σ/τ in 10¹⁶ S/(m s):

| Fermi level into the band (eV) | Holes per cm³ | xx | xy | xz | yy | yz | zz |
| --- | --- | --- | --- | --- | --- | --- | --- |
| −0.250 | 1.23×10¹⁶ | 0.0026 | 0.0000 | −0.0035 | 0.0072 | 0.0000 | 0.0327 |
| −0.230 | 2.67×10¹⁶ | 0.0056 | 0.0000 | −0.0076 | 0.0157 | 0.0000 | 0.0708 |
| −0.210 | 5.79×10¹⁶ | 0.0121 | 0.0000 | −0.0165 | 0.0340 | 0.0000 | 0.1535 |
| −0.190 | 1.26×10¹⁷ | 0.0263 | 0.0000 | −0.0358 | 0.0737 | 0.0000 | 0.3327 |
| −0.170 | 2.72×10¹⁷ | 0.0569 | 0.0000 | −0.0776 | 0.1597 | 0.0000 | 0.7210 |
| −0.150 | 5.90×10¹⁷ | 0.1233 | 0.0000 | −0.1681 | 0.3459 | 0.0000 | 1.5617 |
| −0.130 | 1.28×10¹⁸ | 0.2668 | 0.0000 | −0.3637 | 0.7486 | 0.0000 | 3.3795 |
| −0.110 | 2.76×10¹⁸ | 0.5759 | 0.0000 | −0.7855 | 1.6171 | 0.0000 | 7.2994 |
| −0.090 | 5.94×10¹⁸ | 1.2375 | 0.0000 | −1.6898 | 3.4789 | 0.0000 | 15.7014 |
| −0.070 | 1.27×10¹⁹ | 2.6330 | 0.0000 | −3.6037 | 7.4208 | 0.0000 | 33.4823 |
| −0.050 | 2.68×10¹⁹ | 5.4905 | 0.0000 | −7.5498 | 15.5555 | 0.0000 | 70.1333 |
| −0.030 | 5.50×10¹⁹ | 11.0150 | 0.0000 | −15.2779 | 31.5219 | 0.0000 | 141.8620 |

Between those rows, the 1.0×10¹⁷ holes per cm³ of a net doping of 10¹⁷ have this σ/τ, in the same unit:

```
    0.0209     0.0000    -0.0285
    0.0000     0.0587     0.0000
   -0.0285     0.0000     0.2650
```

Dividing by ne²/mₑ = 0.2818, also in that unit, gives 1/m in 1/mₑ:

```
    0.074     0.000    -0.101
    0.000     0.208     0.000
   -0.101     0.000     0.940
```

Its principal masses are 1.1 along [0 0 −1], 4.8 along [−1 0 0] and 16 along [0 −1 0]. The conductivity mass of grains side by side is their harmonic mean, 2.45 mₑ. The Fermi level lies 0.196 eV from the edge, inside the gap, where one parabolic band of free electrons would hold 1.28×10¹⁶ per cm³. The density-of-states mass is therefore (1.00×10¹⁷/1.28×10¹⁶)^(2/3) = 3.93 mₑ.

With four different tenths of the k-points left out of the fit, though never the two at the edges, the conductivity mass is 2.431, 2.454, 2.434 and 2.453. Its largest change, 0.022 mₑ, is taken as the error from the sampling.

For electrons at 300 K, BoltzTraP2 returned these densities and conductivities, with σ/τ in 10¹⁶ S/(m s):

| Fermi level into the band (eV) | Electrons per cm³ | xx | xy | xz | yy | yz | zz |
| --- | --- | --- | --- | --- | --- | --- | --- |
| −0.253 | 1.40×10¹⁶ | 0.0024 | 0.0000 | 0.0000 | 0.0767 | 0.0000 | 0.0000 |
| −0.233 | 3.03×10¹⁶ | 0.0052 | 0.0000 | 0.0000 | 0.1662 | 0.0000 | 0.0000 |
| −0.213 | 6.56×10¹⁶ | 0.0113 | 0.0000 | 0.0000 | 0.3603 | 0.0000 | 0.0001 |
| −0.193 | 1.42×10¹⁷ | 0.0245 | 0.0000 | 0.0001 | 0.7808 | 0.0000 | 0.0002 |
| −0.173 | 3.08×10¹⁷ | 0.0530 | 0.0000 | 0.0001 | 1.6920 | 0.0000 | 0.0004 |
| −0.153 | 6.68×10¹⁷ | 0.1148 | 0.0000 | 0.0003 | 3.6649 | 0.0000 | 0.0008 |
| −0.133 | 1.44×10¹⁸ | 0.2483 | 0.0000 | 0.0006 | 7.9313 | 0.0000 | 0.0018 |
| −0.113 | 3.12×10¹⁸ | 0.5362 | 0.0000 | 0.0013 | 17.1328 | 0.0000 | 0.0038 |
| −0.093 | 6.72×10¹⁸ | 1.1525 | 0.0000 | 0.0029 | 36.8623 | 0.0000 | 0.0082 |
| −0.073 | 1.43×10¹⁹ | 2.4538 | 0.0000 | 0.0061 | 78.6484 | 0.0000 | 0.0173 |
| −0.053 | 3.01×10¹⁹ | 5.1224 | 0.0000 | 0.0126 | 164.9380 | 0.0000 | 0.0357 |
| −0.033 | 6.10×10¹⁹ | 10.2907 | 0.0000 | 0.0246 | 334.5720 | 0.0000 | 0.0697 |

Between those rows, the 1.0×10¹⁷ electrons per cm³ of a net doping of 10¹⁷ have this σ/τ, in the same unit:

```
    0.0172     0.0000     0.0000
    0.0000     0.5489     0.0000
    0.0000     0.0000     0.0001
```

Dividing by ne²/mₑ = 0.2818, also in that unit, gives 1/m in 1/mₑ:

```
    0.061     0.000     0.000
    0.000     1.948     0.000
    0.000     0.000     0.000
```

Its principal masses are 0.51 along [−1 0 0], 16 along [0 −1 0] and over 30 along [0 0 −1]. The conductivity mass of grains side by side is their harmonic mean, 1.49 mₑ. The Fermi level lies 0.202 eV from the edge, inside the gap, where one parabolic band of free electrons would hold 1.00×10¹⁶ per cm³. The density-of-states mass is therefore (1.00×10¹⁷/1.00×10¹⁶)^(2/3) = 4.63 mₑ.

With four different tenths of the k-points left out of the fit, though never the two at the edges, the conductivity mass is 1.491, 1.492, 1.492 and 1.493. Its largest change, 0.0015 mₑ, is taken as the error from the sampling. BoltzTraP2's four fits and sums, for both carriers, took 15 s on 4 CPUs (Intel Xeon @ 2.80GHz).

Hotter carriers reach further from the edge, where a band is no longer a parabola and other valleys begin:

| Carriers | T (K) | Lightest | Middle | Heaviest | Conductivity mass | Density-of-states mass |
| --- | --- | --- | --- | --- | --- | --- |
| holes | 300 | 1.05 | 4.80 | 16.0 | 2.45 | 3.93 |
| holes | 600 | 1.64 | 6.17 | 23.8 | 3.69 | 3.42 |
| holes | 900 | 2.34 | 7.58 | 29.2 | 5.05 | 3.09 |
| electrons | 300 | 0.513 | 16.4 | over 30 | 1.49 | 4.63 |
| electrons | 600 | 0.522 | 22.6 | over 30 | 1.53 | 3.50 |
| electrons | 900 | 0.526 | 28.6 | over 30 | 1.55 | 2.93 |

### The undoped crystal

A band holds carriers as N = 2(m kT/2πħ²)^(3/2) levels at its edge would, with m the density-of-states mass above. Heat then excites nᵢ = √(N_c N_v) exp(−E_g/2kT) of each kind. The gap is 0.813 eV, as these bands have it, and is kept at its value for atoms at rest.

| T (K) | N_c (per cm³) | N_v (per cm³) | E_g/2kT | nᵢ (per cm³) | Fermi level above the valence top (eV) |
| --- | --- | --- | --- | --- | --- |
| 300 | 2.50×10²⁰ | 1.95×10²⁰ | 15.73 | 3.27×10¹³ | 0.403 |
| 600 | 4.65×10²⁰ | 4.50×10²⁰ | 7.86 | 1.76×10¹⁷ | 0.406 |
| 900 | 6.52×10²⁰ | 7.08×10²⁰ | 5.24 | 3.59×10¹⁸ | 0.410 |

### Limits

A mass's error bar is its largest change when a tenth of the k-points is left out of the fit. That covers the sampling alone, and not the functional or the model. Along [−1 0 0] and [0 −1 0] the holes' mass is over 3, so their motion that way would be by hopping, and band transport's values along it aren't to be believed. Along [0 −1 0] and [0 0 −1] the electrons' mass is over 3, so their motion that way would be by hopping, and band transport's values along it aren't to be believed. Spin–orbit coupling is left out of S7, though heavy elements make up much of a band edge in the run that relaxed the cell, so that side's mass is uncertain. Any open shell's filling is the one in which the run settled, and wasn't compared with others. No Boltzmann mobility is given. Moments that heat has disordered would scatter the carriers and change their bands, which this calculation leaves out. Whether the crystal can be doped is a question for its defects.

## Thermoelectric transport in Li2Cr2AsBr5 (S7)

The bands are VASP's, in r²SCAN, with a Hubbard U where the polymorph has one.

The values are those of state S7, which stands for the polymorph. The bands, and any rates of scattering, are those of the calculation of the carriers.

### From the bands alone

The Seebeck coefficient S is the mean entropy that a carrier takes with it, over its charge. It depends on how the time between collisions changes with energy, and not on its size, so with few carriers, all of one kind, the bands nearly settle it. Rigid bands are filled to each doping. Two simple models show how much it hangs on the scattering: one time for all carriers, and a rate in proportion to the density of states, as sound waves give. σ/τ is the conductivity for each second of that one time. A mean S is tr(σS)/tr σ, in which each direction counts by its conductivity, so off-diagonal terms can put it outside the three entries shown. The second model's rate can turn the sign of S, which is that model's doing and no prediction. Where heat excites about as many carriers as the doping gives, electrons and holes cancel in S, which then hangs on the gap and on the ratio of their times.

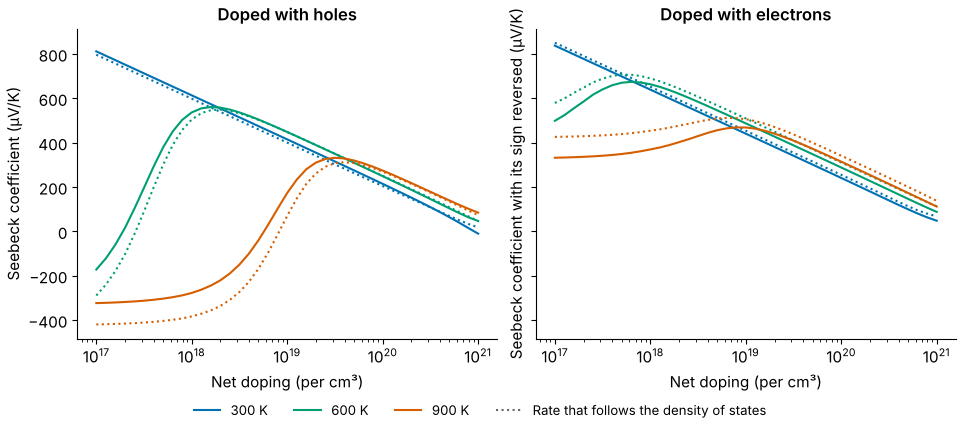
The Seebeck coefficient of Li2Cr2AsBr5 (S7) from its bands alone, for grains side by side. Solid lines give every carrier the same time between collisions, and dotted ones a rate of scattering in proportion to the density of states.

With holes, BoltzTraP2's sums give the following, with S in μV/K:

| T (K) | Net doping per cm³ | Fermi level into the band (eV) | S xx | S yy | S zz | Mean S | Mean S in the second model | σ/τ (S/(m s)) |
| --- | --- | --- | --- | --- | --- | --- | --- | --- |
| 300 | 10¹⁷ | −0.196 | +804 | +824 | +810 | +812 | +797 | 1.15×10¹⁵ |
| 300 | 3×10¹⁷ | −0.167 | +709 | +729 | +715 | +718 | +702 | 3.45×10¹⁵ |
| 300 | 10¹⁸ | −0.136 | +605 | +625 | +612 | +614 | +599 | 1.15×10¹⁶ |
| 300 | 3×10¹⁸ | −0.108 | +511 | +531 | +517 | +519 | +504 | 3.44×10¹⁶ |
| 300 | 10¹⁹ | −0.076 | +407 | +427 | +413 | +415 | +401 | 1.14×10¹⁷ |
| 300 | 3×10¹⁹ | −0.047 | +313 | +332 | +318 | +320 | +307 | 3.40×10¹⁷ |
| 300 | 10²⁰ | −0.012 | +210 | +229 | +212 | +215 | +205 | 1.09×10¹⁸ |
| 300 | 3×10²⁰ | +0.027 | +117 | +136 | +109 | +115 | +113 | 2.92×10¹⁸ |
| 300 | 10²¹ | +0.105 | +16 | +40 | −32 | −10 | +18 | 4.96×10¹⁸ |
| 600 | 10¹⁷ | −0.391 | +191 | −646 | +766 | −172 | −289 | 4.23×10¹⁵ |
| 600 | 3×10¹⁷ | −0.366 | +453 | −433 | +723 | +175 | +66 | 4.42×10¹⁵ |
| 600 | 10¹⁸ | −0.314 | +611 | +241 | +638 | +537 | +505 | 8.42×10¹⁵ |
| 600 | 3×10¹⁸ | −0.259 | +561 | +513 | +546 | +540 | +536 | 2.31×10¹⁶ |
| 600 | 10¹⁹ | −0.196 | +463 | +468 | +442 | +449 | +448 | 7.60×10¹⁶ |
| 600 | 3×10¹⁹ | −0.138 | +369 | +379 | +347 | +355 | +355 | 2.26×10¹⁷ |
| 600 | 10²⁰ | −0.073 | +265 | +275 | +241 | +249 | +251 | 7.26×10¹⁷ |
| 600 | 3×10²⁰ | −0.005 | +172 | +179 | +141 | +151 | +155 | 1.95×10¹⁸ |
| 600 | 10²¹ | +0.102 | +89 | +71 | +34 | +47 | +48 | 4.14×10¹⁸ |
| 900 | 10¹⁷ | −0.409 | +28 | −525 | +556 | −323 | −419 | 8.46×10¹⁶ |
| 900 | 3×10¹⁷ | −0.407 | +42 | −523 | +553 | −313 | −411 | 8.34×10¹⁶ |
| 900 | 10¹⁸ | −0.399 | +89 | −515 | +545 | −277 | −383 | 7.97×10¹⁶ |
| 900 | 3×10¹⁸ | −0.378 | +209 | −477 | +523 | −159 | −282 | 7.35×10¹⁶ |
| 900 | 10¹⁹ | −0.321 | +394 | −223 | +460 | +174 | +71 | 8.29×10¹⁶ |
| 900 | 3×10¹⁹ | −0.243 | +402 | +205 | +374 | +332 | +305 | 1.75×10¹⁷ |
| 900 | 10²⁰ | −0.147 | +315 | +279 | +270 | +275 | +270 | 5.38×10¹⁷ |
| 900 | 3×10²⁰ | −0.051 | +226 | +202 | +174 | +183 | +180 | 1.47×10¹⁸ |
| 900 | 10²¹ | +0.082 | +144 | +97 | +75 | +85 | +73 | 3.58×10¹⁸ |

With four different tenths of the k-points left out of the fit, the mean S at 300 K and 10¹⁹ holes per cm³ is +414.8, +414.9, +414.6 and +415.2.

With electrons, BoltzTraP2's sums give the following, with S in μV/K:

| T (K) | Net doping per cm³ | Fermi level into the band (eV) | S xx | S yy | S zz | Mean S | Mean S in the second model | σ/τ (S/(m s)) |
| --- | --- | --- | --- | --- | --- | --- | --- | --- |
| 300 | 10¹⁷ | −0.202 | −812 | −839 | −774 | −838 | −851 | 1.89×10¹⁵ |
| 300 | 3×10¹⁷ | −0.174 | −717 | −744 | −680 | −743 | −756 | 5.66×10¹⁵ |
| 300 | 10¹⁸ | −0.143 | −614 | −640 | −577 | −640 | −653 | 1.89×10¹⁶ |
| 300 | 3×10¹⁸ | −0.114 | −519 | −546 | −482 | −545 | −558 | 5.66×10¹⁶ |
| 300 | 10¹⁹ | −0.083 | −415 | −442 | −378 | −441 | −454 | 1.89×10¹⁷ |
| 300 | 3×10¹⁹ | −0.053 | −319 | −347 | −282 | −346 | −360 | 5.66×10¹⁷ |
| 300 | 10²⁰ | −0.018 | −212 | −242 | −174 | −241 | −255 | 1.88×10¹⁸ |
| 300 | 3×10²⁰ | +0.023 | −107 | −146 | −72 | −145 | −159 | 5.61×10¹⁸ |
| 300 | 10²¹ | +0.118 | +11 | −49 | −33 | −49 | −68 | 1.77×10¹⁹ |
| 600 | 10¹⁷ | −0.393 | −198 | −736 | +813 | −499 | −580 | 5.30×10¹⁵ |
| 600 | 3×10¹⁷ | −0.367 | −448 | −741 | +853 | −635 | −685 | 7.64×10¹⁵ |
| 600 | 10¹⁸ | −0.316 | −594 | −681 | +920 | −664 | −691 | 1.92×10¹⁶ |
| 600 | 3×10¹⁸ | −0.260 | −540 | −592 | +865 | −589 | −612 | 5.55×10¹⁶ |
| 600 | 10¹⁹ | −0.198 | −441 | −489 | +242 | −487 | −510 | 1.84×10¹⁷ |
| 600 | 3×10¹⁹ | −0.140 | −347 | −394 | −211 | −393 | −415 | 5.52×10¹⁷ |
| 600 | 10²⁰ | −0.073 | −241 | −289 | −214 | −288 | −311 | 1.83×10¹⁸ |
| 600 | 3×10²⁰ | −0.003 | −141 | −193 | −129 | −192 | −216 | 5.47×10¹⁸ |
| 600 | 10²¹ | +0.120 | −43 | −89 | −44 | −88 | −113 | 1.78×10¹⁹ |
| 900 | 10¹⁷ | −0.402 | +14 | −527 | +559 | −332 | −427 | 8.58×10¹⁶ |
| 900 | 3×10¹⁷ | −0.400 | +1 | −528 | +561 | −341 | −433 | 8.72×10¹⁶ |
| 900 | 10¹⁸ | −0.393 | −47 | −532 | +569 | −370 | −454 | 9.23×10¹⁶ |
| 900 | 3×10¹⁸ | −0.372 | −166 | −533 | +592 | −427 | −493 | 1.11×10¹⁷ |
| 900 | 10¹⁹ | −0.315 | −350 | −497 | +651 | −469 | −506 | 2.09×10¹⁷ |
| 900 | 3×10¹⁹ | −0.236 | −356 | −418 | +709 | −413 | −442 | 5.55×10¹⁷ |
| 900 | 10²⁰ | −0.139 | −267 | −316 | +564 | −315 | −342 | 1.82×10¹⁸ |
| 900 | 3×10²⁰ | −0.039 | −172 | −220 | +95 | −219 | −246 | 5.42×10¹⁸ |
| 900 | 10²¹ | +0.116 | −78 | −113 | −42 | −112 | −138 | 1.79×10¹⁹ |

With four different tenths of the k-points left out of the fit, the mean S at 300 K and 10¹⁹ electrons per cm³ is −440.9, −440.8, −440.9 and −441.0.

### Limits

The error bar on a Seebeck coefficient from the bands alone is its largest change when a tenth of the k-points is left out of the fit. That covers the sampling alone, and not the functional or the model. Along [−1 0 0] and [0 −1 0] the holes' mass is over 3, so their motion that way would be by hopping, and band transport's values along it aren't to be believed. Along [0 −1 0] and [0 0 −1] the electrons' mass is over 3, so their motion that way would be by hopping, and band transport's values along it aren't to be believed. Spin–orbit coupling is left out of S7, though heavy elements make up much of a band edge in the run that relaxed the cell, so that side's mass is uncertain. U − J is 2.1 eV on Cr d, as fixed by matching HSE06's moment in this compound. The moments were started parallel, as in the lowest of the calculated orders that fit this cell, and the cell ended with 16.0 μB. That state is kept at every temperature. That parts the two spins' edges by 631 meV for holes and 0 meV for electrons. Once heat disorders the moments both spins would count alike, which can double a band's effective density of states and add up to (k/e) ln 2 to the size of its Seebeck coefficient. Any open shell's filling is the one in which the run settled, and wasn't compared with others. No power factor is given. Moments that heat has disordered would scatter the carriers and change their bands, which this calculation leaves out. The bands are taken as rigid, and as they are at 0 K. Whether the crystal can be doped so far, or survives these temperatures, isn't decided here.
